# Simulated properties of MgHg2B12O21, polymorph F3

The nominal charges in MgHg2B12O21 are Mg +2, Hg +2, B +3 and O -2. A structure search gave the polymorphs and their orderings their names. “The learned potential” is the interatomic potential of that search. Our DFT code, like VASP, is a plane-wave DFT code. These logs supplement a report on the compound, whose other calculations supply the inputs that aren't derived here.

F3-1, one ordering of polymorph F3, as relaxed in r²SCAN+rVV10 with no U, in fractional coordinates:
P1; a 7.193, b 7.590, c 7.622, α 60.3, β 79.8, γ 69.5
Mg 0.000 0.334 0.332
Hg 0.991 0.039 0.979
Hg 0.007 0.653 0.669
B 0.738 0.420 0.659
B 0.264 0.251 0.004
B 0.304 0.225 0.658
B 0.695 0.448 0.005
B 0.796 0.735 0.997
B 0.222 0.593 0.334
B 0.311 0.573 0.011
B 0.699 0.767 0.323
B 0.761 0.082 0.331
B 0.218 0.930 0.668
B 0.300 0.903 0.328
B 0.690 0.099 0.651
O 0.712 0.225 0.738
O 0.746 0.494 0.789
O 0.745 0.213 0.126
O 0.241 0.461 0.540
O 0.259 0.173 0.876
O 0.291 0.444 0.926
O 0.504 0.557 0.038
O 0.837 0.517 0.066
O 0.800 0.809 0.125
O 0.789 0.528 0.459
O 0.204 0.803 0.871
O 0.200 0.516 0.211
O 0.192 0.803 0.267
O 0.499 0.829 0.294
O 0.761 0.877 0.408
O 0.806 0.146 0.454
O 0.792 0.865 0.793
O 0.210 0.143 0.205
O 0.248 0.846 0.542
O 0.165 0.150 0.600
O 0.495 0.125 0.617
Mg has 6 O at 2.08–2.17 Å; Hg has 6 O at 2.25–2.57 Å; B has 3 or 4 O at 1.35–1.53 Å.
By those neighbours, no two Mg share an anion; no two Hg share an anion; the B polyhedra share corners with one another and form sheets. All the bonds between cations and anions together form a three-dimensional network.

A calculation below may use another cell or other axes, or relax the structure again.

## Charges and bonding of MgHg2B12O21 in polymorph F3

Values are for ordering F3-1 (P1) alone. It stands for 100% of this polymorph's weight at 300 K, which includes any orderings that have no DFT of their own.

Bader's analysis divides space at the surfaces across which the electron density has no gradient, so that each nucleus has a basin. The basins were found in the density of all electrons, rebuilt from the projector-augmented waves, with the weights of Yu and Trinkle in critic2. The smooth valence density was then added up in them, since a grid can't resolve the cusps at the nuclei.

The cell has 36 atoms, and these vectors in Å, which fix the axes x, y and z and all fractional coordinates: a₁ = (7.1932, -0.0073, -0.0065); a₂ = (2.6670, 7.1057, -0.0038); a₃ = (1.3638, 3.5243, 6.6193). The density is that of r²SCAN+rVV10 in VASP at 600 eV, on a 3×3×3 mesh of k-points, and is tabulated on a grid of 120×128×128 points.

```
       N       E                     dE             d eps       ncg     rms          rms(c)
DAV:   1    -0.394934127113E+03   -0.39493E+03   -0.67491E+00  5152   0.180E+01    0.236E+00
DAV:   2    -0.394883515009E+03    0.50612E-01   -0.24157E-01  5856   0.312E+00    0.148E+00
DAV:   3    -0.394880522953E+03    0.29921E-02   -0.91106E-02  5720   0.150E+00    0.535E-01
DAV:   4    -0.394880026499E+03    0.49645E-03   -0.10313E-02  5888   0.755E-01    0.294E-01
DAV:   5    -0.394880236943E+03   -0.21044E-03   -0.12703E-03  5464   0.193E-01    0.482E-02
DAV:   6    -0.394880252934E+03   -0.15991E-04   -0.13924E-04  5600   0.794E-02    0.375E-02
DAV:   7    -0.394880265502E+03   -0.12567E-04   -0.17551E-05  3048   0.279E-02    0.225E-02
DAV:   8    -0.394880270049E+03   -0.45472E-05   -0.87474E-06  2912   0.215E-02
   1 F= -.39488027E+03 E0= -.39488027E+03  d E =-.149146E-23
```

This is critic2's table, with the atoms in order of atomic number. Volumes are in bohr³, each of 0.14818 Å³. The last column has the valence electrons in each basin, and the columns cp, ncp and mult, which label the sites, aren't used. Nor are Pop and Lap, the sums of the whole density and its Laplacian, which the cusps spoil.

```
* Integrated atomic properties
# Integrable properties 1 to 4
# Id   cp   ncp   Name  Z   mult     Volume            Pop             Lap          electrons
  1    1    1      B    5   --   1.18306524E+01  2.59582331E+00 -4.47440787E-01  6.05071881E-01
  2    2    2      B    5   --   1.16834390E+01  2.59524966E+00 -1.24432679E-01  6.04232633E-01
  3    3    3      B    5   --   7.92166976E+00  2.54618012E+00  3.15286558E-02  5.53560575E-01
  4    4    4      B    5   --   7.89776092E+00  2.54560938E+00  9.05960397E-02  5.53265318E-01
  5    5    5      B    5   --   1.11546600E+01  2.58885955E+00 -1.44572154E-01  5.98435586E-01
  6    6    6      B    5   --   1.13133504E+01  2.59190394E+00 -5.69998616E-02  6.01020624E-01
  7    7    7      B    5   --   7.95282103E+00  2.54481204E+00  3.21266023E-02  5.52639213E-01
  8    8    8      B    5   --   7.78508505E+00  2.53977475E+00  2.04521493E-01  5.45674787E-01
  9    9    9      B    5   --   1.13077811E+01  2.59523095E+00 -1.24249399E-01  6.03470593E-01
  10   10   10     B    5   --   1.10608106E+01  2.59076260E+00 -1.45028838E-01  5.98611429E-01
  11   11   11     B    5   --   7.74594805E+00  2.53975021E+00  8.28410429E-02  5.44152056E-01
  12   12   12     B    5   --   7.99279091E+00  2.54883832E+00 -8.49475240E-02  5.53124220E-01
  13   13   13     O    8   --   9.40342555E+01  9.56019778E+00  2.50018593E-02  7.57810160E+00
  14   14   14     O    8   --   9.11023563E+01  9.54757470E+00  2.00158997E+00  7.54986700E+00
  15   15   15     O    8   --   8.97859067E+01  9.53111317E+00 -1.96910115E-01  7.54225477E+00
  16   16   16     O    8   --   8.82448958E+01  9.62267823E+00  4.78963741E-01  7.52244265E+00
  17   17   17     O    8   --   9.10488953E+01  9.58399715E+00  2.42889857E+00  7.54179344E+00
  18   18   18     O    8   --   9.42885929E+01  9.58321692E+00 -1.24440794E-01  7.58330639E+00
  19   19   19     O    8   --   1.03680440E+02  9.61359777E+00  1.58885321E-02  7.62211040E+00
  20   20   20     O    8   --   8.71443178E+01  9.61061865E+00 -2.32937360E+00  7.61879956E+00
  21   21   21     O    8   --   8.40145410E+01  9.56185580E+00  2.69589161E-01  7.55838379E+00
  22   22   22     O    8   --   9.42006195E+01  9.62511122E+00 -3.94167136E-02  7.62408891E+00
  23   23   23     O    8   --   8.34544929E+01  9.52594497E+00 -3.27671025E-01  7.54457793E+00
  24   24   24     O    8   --   9.07990440E+01  9.70980941E+00 -2.25499637E-01  7.62232704E+00
  25   25   25     O    8   --   8.31010495E+01  9.63563557E+00 -1.56851678E-01  7.55823092E+00
  26   26   26     O    8   --   1.03132297E+02  9.64378470E+00  4.52999484E-02  7.63542983E+00
  27   27   27     O    8   --   8.83550708E+01  9.55449637E+00 -1.85391355E-02  7.56726767E+00
  28   28   28     O    8   --   9.12515359E+01  9.63802140E+00 -1.92380864E-02  7.62483110E+00
  29   29   29     O    8   --   8.41339380E+01  9.52617057E+00 -3.15042463E-01  7.52195761E+00
  30   30   30     O    8   --   9.42410467E+01  9.62599525E+00  5.25697931E-01  7.62668563E+00
  31   31   31     O    8   --   9.28754132E+01  9.56018545E+00 -2.79042003E-01  7.57194217E+00
  32   32   32     O    8   --   8.64563009E+01  9.63921005E+00 -1.24093153E+00  7.61774104E+00
  33   33   33     O    8   --   1.03230687E+02  9.62106401E+00  1.62495902E-02  7.62104458E+00
  34   34   34     Mg   12  --   3.34483614E+01  1.02090884E+01  3.89520918E-01  2.84209054E-01
  35   35   35     Hg   80  --   1.07421863E+02  7.89405028E+01 -6.22973188E-01  1.87702808E+01
  36   36   36     Hg   80  --   1.09618930E+02  7.64710888E+01  3.85287159E-01  1.87790666E+01
------------------------------------------------------------------------------------------------
  Sum                            2.28471162E+03  3.97963754E+02 -5.02026198E-12  2.03999999E+02
```

critic2 took 5.8 s, reading the grids included, with 16 threads (Intel(R) Xeon(R) Processor).

The basins hold 204.000 of the cell's 204 valence electrons, and fill 338.56 of its 338.56 Å³. An atom's charge is the valence count that the calculation gives it, less the electrons N in its basin. Its radius is that of a sphere of the basin's volume.

| Site | Atoms | Fractional position | Valence | N | Charge (e) | Volume (Å³) | Radius (Å) |
| --- | --- | --- | --- | --- | --- | --- | --- |
| Mg | 1 | 0.000 0.334 0.332 | 2 | 0.284 | +1.716 | 4.96 | 1.06 |
| Hg1 | 1 | 0.991 0.039 0.979 | 20 | 18.770 | +1.230 | 15.92 | 1.56 |
| Hg2 | 1 | 0.007 0.653 0.669 | 20 | 18.779 | +1.221 | 16.24 | 1.57 |
| B1 | 1 | 0.738 0.420 0.659 | 3 | 0.605 | +2.395 | 1.75 | 0.75 |
| B2 | 1 | 0.264 0.251 0.004 | 3 | 0.604 | +2.396 | 1.73 | 0.74 |
| B3 | 1 | 0.304 0.225 0.658 | 3 | 0.554 | +2.446 | 1.17 | 0.65 |
| B4 | 1 | 0.695 0.448 0.005 | 3 | 0.553 | +2.447 | 1.17 | 0.65 |
| B5 | 1 | 0.796 0.735 0.997 | 3 | 0.598 | +2.402 | 1.65 | 0.73 |
| B6 | 1 | 0.222 0.593 0.334 | 3 | 0.601 | +2.399 | 1.68 | 0.74 |
| B7 | 1 | 0.311 0.573 0.011 | 3 | 0.553 | +2.447 | 1.18 | 0.66 |
| B8 | 1 | 0.699 0.767 0.323 | 3 | 0.546 | +2.454 | 1.15 | 0.65 |
| B9 | 1 | 0.761 0.082 0.331 | 3 | 0.604 | +2.397 | 1.68 | 0.74 |
| B10 | 1 | 0.218 0.930 0.668 | 3 | 0.599 | +2.401 | 1.64 | 0.73 |
| B11 | 1 | 0.300 0.903 0.328 | 3 | 0.544 | +2.456 | 1.15 | 0.65 |
| B12 | 1 | 0.690 0.099 0.651 | 3 | 0.553 | +2.447 | 1.18 | 0.66 |
| O1 | 1 | 0.712 0.225 0.738 | 6 | 7.578 | -1.578 | 13.93 | 1.49 |
| O2 | 1 | 0.746 0.494 0.789 | 6 | 7.550 | -1.550 | 13.50 | 1.48 |
| O3 | 1 | 0.745 0.213 0.126 | 6 | 7.542 | -1.542 | 13.30 | 1.47 |
| O4 | 1 | 0.241 0.461 0.540 | 6 | 7.522 | -1.522 | 13.08 | 1.46 |
| O5 | 1 | 0.259 0.173 0.876 | 6 | 7.542 | -1.542 | 13.49 | 1.48 |
| O6 | 1 | 0.291 0.444 0.926 | 6 | 7.583 | -1.583 | 13.97 | 1.49 |
| O7 | 1 | 0.504 0.557 0.038 | 6 | 7.622 | -1.622 | 15.36 | 1.54 |
| O8 | 1 | 0.837 0.517 0.066 | 6 | 7.619 | -1.619 | 12.91 | 1.46 |
| O9 | 1 | 0.800 0.809 0.125 | 6 | 7.558 | -1.558 | 12.45 | 1.44 |
| O10 | 1 | 0.789 0.528 0.459 | 6 | 7.624 | -1.624 | 13.96 | 1.49 |
| O11 | 1 | 0.204 0.803 0.871 | 6 | 7.545 | -1.545 | 12.37 | 1.43 |
| O12 | 1 | 0.200 0.516 0.211 | 6 | 7.622 | -1.622 | 13.46 | 1.48 |
| O13 | 1 | 0.192 0.803 0.267 | 6 | 7.558 | -1.558 | 12.31 | 1.43 |
| O14 | 1 | 0.499 0.829 0.294 | 6 | 7.635 | -1.635 | 15.28 | 1.54 |
| O15 | 1 | 0.761 0.877 0.408 | 6 | 7.567 | -1.567 | 13.09 | 1.46 |
| O16 | 1 | 0.806 0.146 0.454 | 6 | 7.625 | -1.625 | 13.52 | 1.48 |
| O17 | 1 | 0.792 0.865 0.793 | 6 | 7.522 | -1.522 | 12.47 | 1.44 |
| O18 | 1 | 0.210 0.143 0.205 | 6 | 7.627 | -1.627 | 13.97 | 1.49 |
| O19 | 1 | 0.248 0.846 0.542 | 6 | 7.572 | -1.572 | 13.76 | 1.49 |
| O20 | 1 | 0.165 0.150 0.600 | 6 | 7.618 | -1.618 | 12.81 | 1.45 |
| O21 | 1 | 0.495 0.125 0.617 | 6 | 7.621 | -1.621 | 15.30 | 1.54 |

For an error bar the charges were found again in r²SCAN with lighter settings: 500 eV, a 2×2×2 mesh, a grid of 100×108×108 points and no rVV10.

```
* Integrated atomic properties
# Integrable properties 1 to 4
# Id   cp   ncp   Name  Z   mult     Volume            Pop             Lap          electrons
  1    1    1      B    5   --   1.21691743E+01  2.60844370E+00  4.60520416E-01  6.16230030E-01
  2    2    2      B    5   --   1.20101760E+01  2.60301079E+00  2.09542946E-01  6.15464865E-01
  3    3    3      B    5   --   8.01578159E+00  2.55025615E+00  6.57537688E-02  5.60360201E-01
  4    4    4      B    5   --   7.98805469E+00  2.54763685E+00  6.33748979E-01  5.59753917E-01
  5    5    5      B    5   --   1.15000806E+01  2.59854441E+00  3.69165734E-01  6.09208252E-01
  6    6    6      B    5   --   1.16788108E+01  2.61917489E+00  8.55718632E-01  6.12111334E-01
  7    7    7      B    5   --   8.04722647E+00  2.57597212E+00  8.35976208E-01  5.59434632E-01
  8    8    8      B    5   --   7.86703838E+00  2.55562433E+00  5.52606312E-02  5.51584941E-01
  9    9    9      B    5   --   1.16118680E+01  2.60922450E+00 -2.23078197E-01  6.14204283E-01
  10   10   10     B    5   --   1.13233190E+01  2.60200238E+00  2.22820584E-01  6.09681821E-01
  11   11   11     B    5   --   7.83908844E+00  2.54511936E+00 -1.80837402E-01  5.50645031E-01
  12   12   12     B    5   --   8.08766749E+00  2.56162987E+00  3.79563669E-01  5.59787672E-01
  13   13   13     O    8   --   9.38427860E+01  9.57591664E+00 -2.32849858E-01  7.57327675E+00
  14   14   14     O    8   --   9.10397886E+01  9.51831090E+00  1.36780367E+00  7.54634121E+00
  15   15   15     O    8   --   8.98874810E+01  9.50395545E+00  1.14517881E+00  7.53877479E+00
  16   16   16     O    8   --   8.81716049E+01  9.56575029E+00  1.74823762E-01  7.51864511E+00
  17   17   17     O    8   --   9.09942235E+01  9.52640466E+00  1.16925966E-01  7.53838001E+00
  18   18   18     O    8   --   9.40974796E+01  9.79896369E+00 -9.47880173E-01  7.57823350E+00
  19   19   19     O    8   --   1.03314802E+02  9.59988419E+00  1.77060445E-01  7.61456250E+00
  20   20   20     O    8   --   8.70829932E+01  9.63551772E+00 -9.30732696E+00  7.61452306E+00
  21   21   21     O    8   --   8.39109022E+01  9.55141722E+00 -1.19834754E+00  7.55362898E+00
  22   22   22     O    8   --   9.40569840E+01  9.62896657E+00 -1.50252105E-02  7.61930375E+00
  23   23   23     O    8   --   8.33947225E+01  9.52852826E+00  1.03974441E-01  7.54063829E+00
  24   24   24     O    8   --   9.06850969E+01  9.65199427E+00 -8.99293940E-03  7.61750683E+00
  25   25   25     O    8   --   8.29391116E+01  9.56466161E+00  3.94715998E-01  7.55344978E+00
  26   26   26     O    8   --   1.02756583E+02  9.63147965E+00 -3.45935073E-01  7.62891642E+00
  27   27   27     O    8   --   8.83550645E+01  9.64586084E+00 -3.59557645E-01  7.56282866E+00
  28   28   28     O    8   --   9.11965549E+01  9.61865664E+00  1.33314506E+00  7.62067908E+00
  29   29   29     O    8   --   8.40409357E+01  9.50687439E+00 -1.83547990E-01  7.51851806E+00
  30   30   30     O    8   --   9.40355012E+01  9.62858229E+00 -1.05678775E+00  7.62131777E+00
  31   31   31     O    8   --   9.28900308E+01  9.55014358E+00 -2.77891231E-01  7.56728774E+00
  32   32   32     O    8   --   8.63841121E+01  9.60076594E+00 -1.33636109E+00  7.61345527E+00
  33   33   33     O    8   --   1.02780907E+02  9.57983399E+00 -4.40248523E-02  7.61344227E+00
  34   34   34     Mg   12  --   3.36306049E+01  1.09822815E+01 -1.21684121E+00  2.85585611E-01
  35   35   35     Hg   80  --   1.07428262E+02  8.36387286E+01  7.59800162E+00  1.87663260E+01
  36   36   36     Hg   80  --   1.09656801E+02  7.28296972E+01  4.35583796E-01  1.87759125E+01
------------------------------------------------------------------------------------------------
  Sum                            2.28471162E+03  3.99839815E+02 -5.43737277E-12  2.04000001E+02
```

critic2 took 4.8 s, reading the grids included, with 16 threads (AMD EPYC).

Then they were found with those settings in the hybrid HSE06.

```
       N       E                     dE             d eps       ncg     rms          rms(c)
DAV:   1    -0.320602213870E+03   -0.32060E+03   -0.25112E+00  1930   0.846E+00    0.138E+00
DAV:   2    -0.320618639898E+03   -0.16426E-01   -0.15879E-01  2604   0.239E+00    0.141E+00
DAV:   3    -0.320609436587E+03    0.92033E-02   -0.24265E-02  2416   0.910E-01    0.983E-01
DAV:   4    -0.320607042450E+03    0.23941E-02   -0.97382E-03  2404   0.544E-01    0.732E-01
DAV:   5    -0.320606250350E+03    0.79210E-03   -0.15619E-03  1234   0.249E-01    0.544E-01
DAV:   6    -0.320605866486E+03    0.38386E-03   -0.12759E-03  1168   0.181E-01    0.421E-01
DAV:   7    -0.320605698724E+03    0.16776E-03   -0.50652E-04  1000   0.179E-01    0.319E-01
DAV:   8    -0.320605639392E+03    0.59332E-04   -0.52356E-04   990   0.136E-01    0.247E-01
DAV:   9    -0.320605629432E+03    0.99595E-05   -0.30145E-04   946   0.135E-01    0.190E-01
DAV:  10    -0.320605638265E+03   -0.88332E-05   -0.25645E-04   916   0.940E-02    0.151E-01
DAV:  11    -0.320605649433E+03   -0.11167E-04   -0.13840E-04   910   0.887E-02    0.117E-01
DAV:  12    -0.320605658378E+03   -0.89456E-05   -0.96139E-05   910   0.605E-02    0.934E-02
DAV:  13    -0.320605664648E+03   -0.62697E-05   -0.56024E-05   910   0.535E-02    0.736E-02
DAV:  14    -0.320605668426E+03   -0.37774E-05   -0.34885E-05   904   0.393E-02
   1 F= -.32060567E+03 E0= -.32060567E+03  d E =-.129897E-74
```

```
* Integrated atomic properties
# Integrable properties 1 to 4
# Id   cp   ncp   Name  Z   mult     Volume            Pop             Lap          electrons
  1    1    1      B    5   --   1.24094877E+01  2.62319633E+00  4.55363632E-01  6.30839072E-01
  2    2    2      B    5   --   1.22474728E+01  2.61778211E+00  3.35212854E-01  6.30097727E-01
  3    3    3      B    5   --   8.24584605E+00  2.56934448E+00  6.62127550E-02  5.79314364E-01
  4    4    4      B    5   --   8.21741560E+00  2.56674121E+00  6.34588837E-01  5.78722887E-01
  5    5    5      B    5   --   1.16969942E+01  2.61208999E+00  3.52517340E-01  6.22621344E-01
  6    6    6      B    5   --   1.18926940E+01  2.63302603E+00  8.52574244E-01  6.25824082E-01
  7    7    7      B    5   --   8.28690702E+00  2.59566026E+00  8.03390041E-01  5.78971792E-01
  8    8    8      B    5   --   8.10306347E+00  2.57518250E+00  4.77414462E-02  5.70988508E-01
  9    9    9      B    5   --   1.18283539E+01  2.62346553E+00 -3.08939597E-01  6.28307280E-01
  10   10   10     B    5   --   1.15333902E+01  2.61608567E+00  2.14808436E-01  6.23625750E-01
  11   11   11     B    5   --   8.07382460E+00  2.56458709E+00 -1.84521251E-01  5.69963207E-01
  12   12   12     B    5   --   8.32727345E+00  2.58115298E+00  3.61006198E-01  5.79168857E-01
  13   13   13     O    8   --   9.38410018E+01  9.57085592E+00 -2.14790502E-01  7.56834979E+00
  14   14   14     O    8   --   9.11660642E+01  9.51618815E+00  1.30069179E+00  7.54429653E+00
  15   15   15     O    8   --   8.99338417E+01  9.50053625E+00  1.05153609E+00  7.53542317E+00
  16   16   16     O    8   --   8.82463031E+01  9.56366927E+00  2.48814946E-01  7.51662364E+00
  17   17   17     O    8   --   9.11012965E+01  9.52365816E+00  2.54625940E-01  7.53572637E+00
  18   18   18     O    8   --   9.40890287E+01  9.79373836E+00 -9.05190637E-01  7.57323377E+00
  19   19   19     O    8   --   1.03343878E+02  9.59295557E+00  1.72432104E-01  7.60788692E+00
  20   20   20     O    8   --   8.69567735E+01  9.62734483E+00 -7.81889096E+00  7.60635491E+00
  21   21   21     O    8   --   8.38522789E+01  9.54733440E+00 -1.23836979E+00  7.54952463E+00
  22   22   22     O    8   --   9.39194261E+01  9.61994233E+00 -9.71159033E-02  7.61039076E+00
  23   23   23     O    8   --   8.33456551E+01  9.52546463E+00  1.35022828E-01  7.53753165E+00
  24   24   24     O    8   --   9.04997862E+01  9.64231194E+00 -8.62925728E-02  7.60791009E+00
  25   25   25     O    8   --   8.28977077E+01  9.56077609E+00  4.68590911E-01  7.54955673E+00
  26   26   26     O    8   --   1.02694941E+02  9.62388985E+00 -3.52373735E-01  7.62159983E+00
  27   27   27     O    8   --   8.83272325E+01  9.64102097E+00 -3.88149621E-01  7.55809142E+00
  28   28   28     O    8   --   9.10463045E+01  9.60929003E+00  1.39535280E+00  7.61138881E+00
  29   29   29     O    8   --   8.40205744E+01  9.50492405E+00 -1.68320135E-01  7.51653046E+00
  30   30   30     O    8   --   9.39248687E+01  9.61952017E+00 -5.66565766E-01  7.61237111E+00
  31   31   31     O    8   --   9.29113773E+01  9.54574487E+00 -2.49155244E-01  7.56298642E+00
  32   32   32     O    8   --   8.62601144E+01  9.59306567E+00 -1.48136228E+00  7.60574470E+00
  33   33   33     O    8   --   1.02813790E+02  9.57326889E+00 -6.41117731E-02  7.60711050E+00
  34   34   34     Mg   12  --   3.37793632E+01  1.09873989E+01 -1.14262453E+00  2.89917999E-01
  35   35   35     Hg   80  --   1.06372009E+02  8.35957056E+01  5.65455223E+00  1.87235964E+01
  36   36   36     Hg   80  --   1.08505280E+02  7.27828643E+01  4.61738869E-01  1.87294094E+01
------------------------------------------------------------------------------------------------
  Sum                            2.28471162E+03  3.99839783E+02  9.73993108E-12  2.04000001E+02
```

The error bar is the root of the sum of the squares of the two changes in each element's mean. It covers the settings and the choice between these two functionals, and not the choice of how to divide space.

| Element | First run (e) | Lighter settings (e) | HSE06 (e) | ± |
| --- | --- | --- | --- | --- |
| Mg | +1.716 | +1.714 | +1.710 | 0.005 |
| Hg | +1.225 | +1.229 | +1.274 | 0.045 |
| B | +2.424 | +2.415 | +2.398 | 0.019 |
| O | -1.583 | -1.579 | -1.573 | 0.007 |

Hirshfeld's rule divides space otherwise. It shares the density at each point among the atoms in proportion to their free, neutral densities, and usually gives smaller charges. Here it was applied to the smooth valence density of the first run.

```
* Integrated atomic properties
# Integrable properties 1 to 4
# Id   cp   ncp   Name  Z   mult     Volume            Pop             Lap          electrons
  1    1    1      B    5   --   7.42615004E+01  4.71470086E+00  4.20017147E+00  2.74275511E+00
  2    2    2      B    5   --   7.38048361E+01  4.71346599E+00  4.21050516E+00  2.74119884E+00
  3    3    3      B    5   --   6.35533353E+01  4.74949205E+00  4.75186000E+00  2.77350883E+00
  4    4    4      B    5   --   6.34051322E+01  4.75138030E+00  4.76042891E+00  2.77576982E+00
  5    5    5      B    5   --   6.90294315E+01  4.70639583E+00  4.25000428E+00  2.73421785E+00
  6    6    6      B    5   --   7.01705087E+01  4.70500383E+00  4.21882904E+00  2.73248418E+00
  7    7    7      B    5   --   6.39546669E+01  4.74539063E+00  4.77201052E+00  2.77026927E+00
  8    8    8      B    5   --   6.49145310E+01  4.74862789E+00  4.79385548E+00  2.77198321E+00
  9    9    9      B    5   --   7.12446895E+01  4.70999636E+00  4.21716159E+00  2.73701300E+00
  10   10   10     B    5   --   7.04040095E+01  4.71379834E+00  4.23098969E+00  2.74020189E+00
  11   11   11     B    5   --   6.48628697E+01  4.75220783E+00  4.79370474E+00  2.77410762E+00
  12   12   12     B    5   --   6.42705704E+01  4.74708036E+00  4.76467698E+00  2.76822221E+00
  13   13   13     O    8   --   5.44189506E+01  8.20487138E+00 -2.85792303E+00  6.21062835E+00
  14   14   14     O    8   --   5.29355657E+01  8.22523507E+00 -2.84702722E+00  6.21673223E+00
  15   15   15     O    8   --   5.20923638E+01  8.19645548E+00 -2.86922109E+00  6.19594068E+00
  16   16   16     O    8   --   5.15798361E+01  8.30023313E+00 -2.85901911E+00  6.18865831E+00
  17   17   17     O    8   --   5.29842100E+01  8.26195345E+00 -2.85296762E+00  6.20897303E+00
  18   18   18     O    8   --   5.47032543E+01  8.22735216E+00 -2.84935051E+00  6.21514745E+00
  19   19   19     O    8   --   5.96083902E+01  8.26110270E+00 -2.84323555E+00  6.25691329E+00
  20   20   20     O    8   --   5.01350610E+01  8.21698502E+00 -3.04380787E+00  6.21114308E+00
  21   21   21     O    8   --   4.98787082E+01  8.22305797E+00 -2.88288596E+00  6.20729333E+00
  22   22   22     O    8   --   5.23879219E+01  8.22981481E+00 -3.04486476E+00  6.21607346E+00
  23   23   23     O    8   --   4.99190799E+01  8.20717862E+00 -2.85633625E+00  6.21466801E+00
  24   24   24     O    8   --   5.14036877E+01  8.30795057E+00 -3.04025068E+00  6.20633439E+00
  25   25   25     O    8   --   4.98736946E+01  8.31072087E+00 -2.85054721E+00  6.22211587E+00
  26   26   26     O    8   --   5.87241670E+01  8.27987406E+00 -2.87356762E+00  6.25770330E+00
  27   27   27     O    8   --   5.22022055E+01  8.21570671E+00 -2.84959617E+00  6.21674157E+00
  28   28   28     O    8   --   5.14133580E+01  8.23763081E+00 -3.04829243E+00  6.21045118E+00
  29   29   29     O    8   --   5.02363514E+01  8.21962613E+00 -2.84444315E+00  6.20447669E+00
  30   30   30     O    8   --   5.24511587E+01  8.22654742E+00 -3.05206415E+00  6.21420643E+00
  31   31   31     O    8   --   5.33082887E+01  8.20779033E+00 -2.87118668E+00  6.20700762E+00
  32   32   32     O    8   --   4.99292145E+01  8.24884521E+00 -3.04454135E+00  6.21373986E+00
  33   33   33     O    8   --   5.89817355E+01  8.26592566E+00 -2.86307411E+00  6.25329672E+00
  34   34   34     Mg   12  --   9.92749909E+01  1.15623773E+01  4.00255537E+00  1.67885603E+00
  35   35   35     Hg   80  --   1.30415096E+02  7.95306024E+01  1.61959645E+00  1.93626528E+01
  36   36   36     Hg   80  --   1.31978247E+02  7.70383765E+01  1.55785283E+00  1.93485139E+01
------------------------------------------------------------------------------------------------
  Sum                            2.28471162E+03  3.97963754E+02  1.06405995E-11  2.03999999E+02
```

critic2 took 17.1 s, reading the grids included, with 16 threads (Intel(R) Xeon(R) Processor).

| Element | Valence | Mean N | Hirshfeld charge (e) | Bader charge (e) |
| --- | --- | --- | --- | --- |
| Mg | 2 | 1.679 | +0.321 | +1.716 |
| Hg | 20 | 19.356 | +0.644 | +1.225 |
| B | 3 | 2.755 | +0.245 | +2.424 |
| O | 6 | 6.217 | -0.217 | -1.583 |

The nominal charges are oxidation states that were assumed with the composition, and not calculated, so they need not be this structure's. Against them the mean Bader charges are Mg +1.72 for +2 (86%), Hg +1.23 for +2 (61%), B +2.42 for +3 (81%) and O -1.58 for -2 (79%).

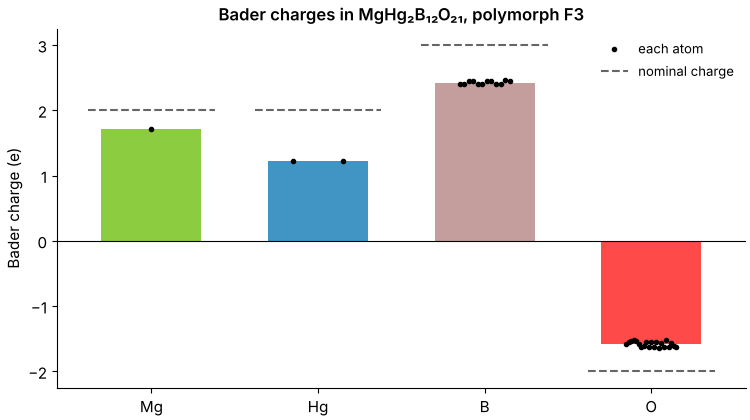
The Bader charge of each atom (dots) and each element's mean (bars), with the assumed nominal charges (dashed).

Neighbours are pairs with no third atom in the sphere that they span, and within 1.2 times either atom's nearest distance, with each distance scaled by the two covalent radii. A contact with under a fifth of the density of the densest one between the same elements is left out, as is one whose line dips twice. Along each pair's straight line the density of all electrons was interpolated, and its least value found. That lies close to the bond critical point of an unbent bond. It is low where closed shells touch, and higher where electrons are shared. Its place divides the distance into two radii.

| Pair | Distance (Å) | In the cell | Least density (e/Å³) | First radius (Å) | Second radius (Å) |
| --- | --- | --- | --- | --- | --- |
| B10–O19 | 1.347 | 1 | 1.478 | 0.44 | 0.90 |
| B5–O9 | 1.353 | 1 | 1.476 | 0.45 | 0.91 |
| B2–O6 | 1.354 | 1 | 1.460 | 0.45 | 0.91 |
| B9–O15 | 1.359 | 1 | 1.450 | 0.45 | 0.91 |
| B6–O13 | 1.362 | 1 | 1.446 | 0.45 | 0.91 |
| B1–O1 | 1.364 | 1 | 1.423 | 0.45 | 0.91 |
| B10–O11 | 1.367 | 1 | 1.419 | 0.45 | 0.92 |
| B5–O17 | 1.368 | 1 | 1.411 | 0.45 | 0.92 |
| B6–O12 | 1.370 | 1 | 1.437 | 0.45 | 0.92 |
| B9–O3 | 1.371 | 1 | 1.399 | 0.45 | 0.92 |
| B11–O14 | 1.373 | 1 | 1.349 | 0.45 | 0.92 |
| B8–O14 | 1.374 | 1 | 1.341 | 0.45 | 0.92 |
| B1–O2 | 1.378 | 1 | 1.369 | 0.45 | 0.92 |
| B6–O4 | 1.382 | 1 | 1.361 | 0.46 | 0.93 |
| B1–O10 | 1.383 | 1 | 1.387 | 0.46 | 0.93 |
| B2–O5 | 1.383 | 1 | 1.349 | 0.46 | 0.93 |
| B4–O7 | 1.383 | 1 | 1.361 | 0.46 | 0.93 |
| B9–O16 | 1.385 | 1 | 1.385 | 0.46 | 0.93 |
| B3–O21 | 1.386 | 1 | 1.348 | 0.46 | 0.93 |
| B2–O18 | 1.390 | 1 | 1.364 | 0.46 | 0.93 |
| B5–O8 | 1.393 | 1 | 1.358 | 0.46 | 0.93 |
| B7–O7 | 1.398 | 1 | 1.312 | 0.46 | 0.94 |
| B10–O20 | 1.399 | 1 | 1.338 | 0.46 | 0.94 |
| B12–O21 | 1.399 | 1 | 1.304 | 0.46 | 0.94 |
| B12–O1 | 1.461 | 1 | 1.098 | 0.47 | 0.99 |
| B7–O6 | 1.467 | 1 | 1.081 | 0.47 | 1.00 |
| B11–O19 | 1.474 | 1 | 1.045 | 0.47 | 1.00 |
| B4–O3 | 1.483 | 1 | 1.037 | 0.47 | 1.01 |
| B3–O4 | 1.485 | 1 | 1.031 | 0.48 | 1.01 |
| B8–O9 | 1.486 | 1 | 1.018 | 0.48 | 1.01 |
| B8–O15 | 1.487 | 1 | 1.030 | 0.48 | 1.01 |
| B3–O5 | 1.504 | 1 | 0.981 | 0.48 | 1.02 |
| B7–O11 | 1.508 | 1 | 0.963 | 0.48 | 1.03 |
| B4–O2 | 1.509 | 1 | 0.966 | 0.48 | 1.03 |
| B11–O13 | 1.513 | 1 | 0.961 | 0.48 | 1.03 |
| B11–O18 | 1.517 | 1 | 0.968 | 0.49 | 1.03 |
| B12–O16 | 1.517 | 1 | 0.968 | 0.49 | 1.03 |
| B7–O12 | 1.520 | 1 | 0.950 | 0.49 | 1.03 |
| B12–O17 | 1.524 | 1 | 0.919 | 0.49 | 1.04 |
| B4–O8 | 1.529 | 1 | 0.933 | 0.49 | 1.04 |
| B8–O10 | 1.530 | 1 | 0.932 | 0.49 | 1.04 |
| B3–O20 | 1.532 | 1 | 0.929 | 0.49 | 1.04 |
| Hg2–O4 | 2.247 | 1 | 0.496 | 1.19 | 1.06 |
| Hg2–O17 | 2.264 | 1 | 0.478 | 1.20 | 1.06 |
| Hg1–O3 | 2.292 | 1 | 0.446 | 1.21 | 1.08 |
| Hg1–O11 | 2.312 | 1 | 0.427 | 1.23 | 1.09 |
| Hg1–O5 | 2.323 | 1 | 0.418 | 1.23 | 1.09 |
| Hg1–O9 | 2.324 | 1 | 0.412 | 1.23 | 1.09 |
| Hg1–O13 | 2.348 | 1 | 0.392 | 1.24 | 1.10 |
| Hg2–O2 | 2.380 | 1 | 0.369 | 1.26 | 1.12 |
| Hg2–O15 | 2.403 | 1 | 0.348 | 1.27 | 1.13 |
| Hg2–O19 | 2.424 | 1 | 0.334 | 1.28 | 1.14 |
| Hg1–O1 | 2.483 | 1 | 0.295 | 1.32 | 1.17 |
| Hg2–O6 | 2.566 | 1 | 0.247 | 1.36 | 1.21 |
| Mg–O8 | 2.082 | 1 | 0.264 | 0.90 | 1.19 |
| Mg–O20 | 2.092 | 1 | 0.256 | 0.90 | 1.19 |
| Mg–O16 | 2.111 | 1 | 0.241 | 0.91 | 1.20 |
| Mg–O12 | 2.121 | 1 | 0.235 | 0.91 | 1.21 |
| Mg–O18 | 2.158 | 1 | 0.215 | 0.93 | 1.23 |
| Mg–O10 | 2.175 | 1 | 0.206 | 0.94 | 1.24 |

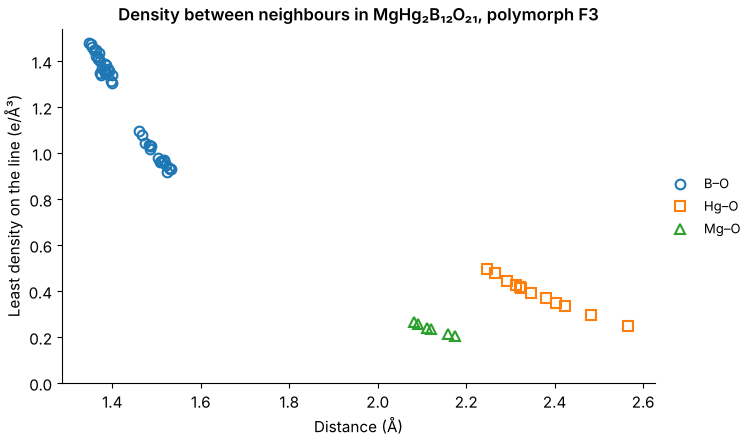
The least electron density on the straight line between each pair of neighbours, against their distance.

This is the density in e/Å³ along the densest contact of each pair of elements, against the share of the way from the first atom to the second.

| Share | B–O, 1.35 Å | Hg–O, 2.25 Å | Mg–O, 2.08 Å |
| --- | --- | --- | --- |
| 0.15 | 12.7 | 47.3 | 16.2 |
| 0.20 | 4.51 | 18 | 6.52 |
| 0.25 | 2.15 | 9.38 | 2.52 |
| 0.30 | 1.54 | 4.72 | 1 |
| 0.35 | 1.49 | 2.36 | 0.457 |
| 0.40 | 1.64 | 1.24 | 0.284 |
| 0.45 | 1.89 | 0.734 | 0.271 |
| 0.50 | 2.22 | 0.53 | 0.342 |
| 0.55 | 2.65 | 0.503 | 0.488 |
| 0.60 | 3.21 | 0.615 | 0.736 |
| 0.65 | 3.93 | 0.893 | 1.15 |
| 0.70 | 4.82 | 1.42 | 1.84 |
| 0.75 | 5.85 | 2.33 | 2.92 |
| 0.80 | 7.21 | 3.79 | 4.54 |
| 0.85 | 12 | 5.83 | 6.63 |

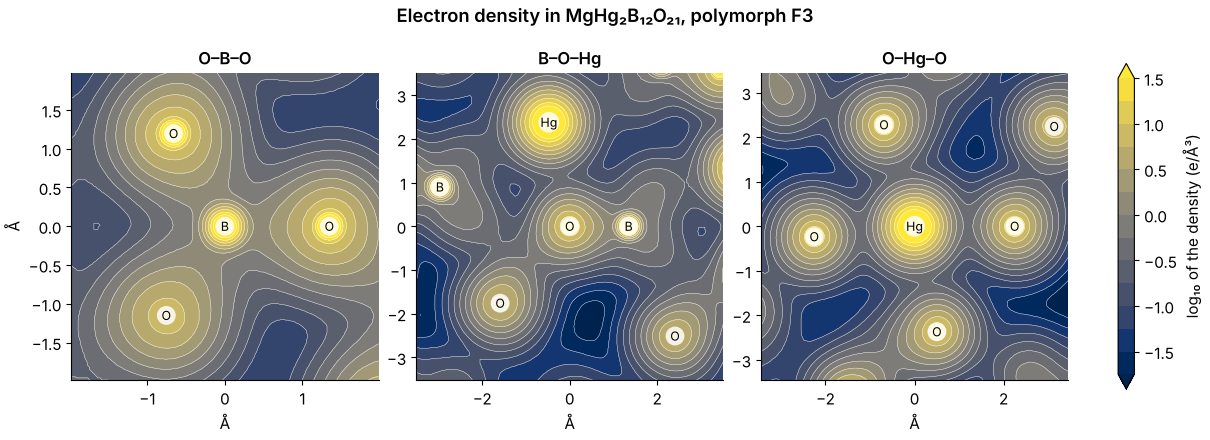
The density of all electrons in planes through O–B–O, B–O–Hg and O–Hg–O, with contours a quarter of a decade apart. Atoms within 0.35 Å of a plane are labelled.

The electron localisation function, ELF, is near 1 where electrons pair, 0.5 in a uniform gas, and near 0 between closed shells. It was found from the smooth valence orbitals on a grid of 48×48×48 points, so it is only qualitative near a nucleus, and means nothing inside the cores. These are its values along the same lines.

| Share | B–O | Hg–O | Mg–O |
| --- | --- | --- | --- |
| 0.25 | 0.44 | 0.59 | 0.07 |
| 0.30 | 0.65 | 0.54 | 0.20 |
| 0.35 | 0.79 | 0.45 | 0.40 |
| 0.40 | 0.86 | 0.33 | 0.59 |
| 0.45 | 0.88 | 0.20 | 0.72 |
| 0.50 | 0.88 | 0.14 | 0.80 |
| 0.55 | 0.88 | 0.20 | 0.84 |
| 0.60 | 0.86 | 0.42 | 0.87 |
| 0.65 | 0.82 | 0.69 | 0.89 |
| 0.70 | 0.76 | 0.83 | 0.89 |
| 0.75 | 0.65 | 0.85 | 0.88 |

| Pair | Mean ELF where the density is least |
| --- | --- |
| B–O | 0.71 |
| Hg–O | 0.13 |
| Mg–O | 0.65 |

Only the outer shell of Mg and B counts in this ELF, which raises it beside those elements even where a bond is ionic. A high value there doesn't show covalent bonding.

Its maxima above 0.6 that lie over 0.45 Å from every nucleus mark bonding pairs, lone pairs, or the closed outer shell of an anion or a cation. One this close to a heavy atom can lie inside its core. In a void with almost no density the function is unreliable. Those over 0.5 Å beyond the nearest atom's covalent radius aren't listed. This is the highest beside each site.

| Nearest site | ELF | Fractional position | Distance (Å) | Next nearest | Its distance (Å) |
| --- | --- | --- | --- | --- | --- |
| O1 | 0.90 | 0.708 0.167 0.688 | 0.72 | B12 | 0.74 |
| O4 | 0.90 | 0.271 0.354 0.583 | 0.67 | B3 | 0.82 |
| O6 | 0.90 | 0.312 0.479 0.833 | 0.63 | B2 | 1.69 |
| O19 | 0.89 | 0.271 0.875 0.438 | 0.72 | B11 | 0.76 |
| O3 | 0.89 | 0.729 0.312 0.083 | 0.63 | B4 | 0.86 |
| O15 | 0.89 | 0.729 0.833 0.354 | 0.74 | B8 | 0.75 |
| O16 | 0.89 | 0.833 0.229 0.417 | 0.63 | Mg | 1.54 |
| O8 | 0.89 | 0.854 0.458 0.167 | 0.68 | Mg | 1.48 |
| O20 | 0.89 | 0.146 0.208 0.500 | 0.67 | Mg | 1.49 |
| B2 | 0.89 | 0.250 0.188 0.104 | 0.68 | O18 | 0.72 |
| O12 | 0.89 | 0.167 0.438 0.250 | 0.64 | Mg | 1.53 |
| B6 | 0.89 | 0.208 0.562 0.271 | 0.66 | O12 | 0.72 |
| B9 | 0.89 | 0.792 0.104 0.396 | 0.69 | O16 | 0.70 |
| B1 | 0.89 | 0.750 0.479 0.562 | 0.66 | O10 | 0.74 |
| O10 | 0.89 | 0.792 0.479 0.417 | 0.59 | B1 | 1.68 |
| O9 | 0.89 | 0.750 0.792 0.208 | 0.65 | B8 | 0.84 |
| O5 | 0.89 | 0.271 0.208 0.771 | 0.71 | B3 | 0.81 |
| O7 | 0.89 | 0.417 0.562 0.021 | 0.65 | B7 | 0.75 |
| O18 | 0.89 | 0.208 0.188 0.250 | 0.59 | B2 | 1.70 |
| O11 | 0.89 | 0.250 0.688 0.938 | 0.74 | B7 | 0.77 |
| B5 | 0.89 | 0.792 0.771 0.062 | 0.67 | O9 | 0.69 |
| O2 | 0.89 | 0.729 0.458 0.896 | 0.72 | B4 | 0.80 |
| O17 | 0.89 | 0.750 0.979 0.729 | 0.73 | B12 | 0.81 |
| B4 | 0.89 | 0.604 0.500 0.021 | 0.66 | O7 | 0.73 |
| O21 | 0.89 | 0.583 0.125 0.646 | 0.70 | B12 | 0.73 |
| O13 | 0.89 | 0.229 0.854 0.292 | 0.65 | B11 | 0.87 |
| B3 | 0.88 | 0.396 0.167 0.646 | 0.68 | O21 | 0.72 |
| B10 | 0.88 | 0.229 0.896 0.604 | 0.64 | O19 | 0.71 |
| B11 | 0.88 | 0.396 0.875 0.312 | 0.66 | O14 | 0.72 |
| B8 | 0.88 | 0.604 0.792 0.312 | 0.65 | O14 | 0.72 |
| O14 | 0.88 | 0.500 0.833 0.208 | 0.63 | B8 | 1.61 |
| Hg2 | 0.60 | 0.958 0.708 0.604 | 0.54 | O15 | 1.86 |
| Hg1 | 0.60 | 0.042 0.000 0.042 | 0.54 | O13 | 1.82 |

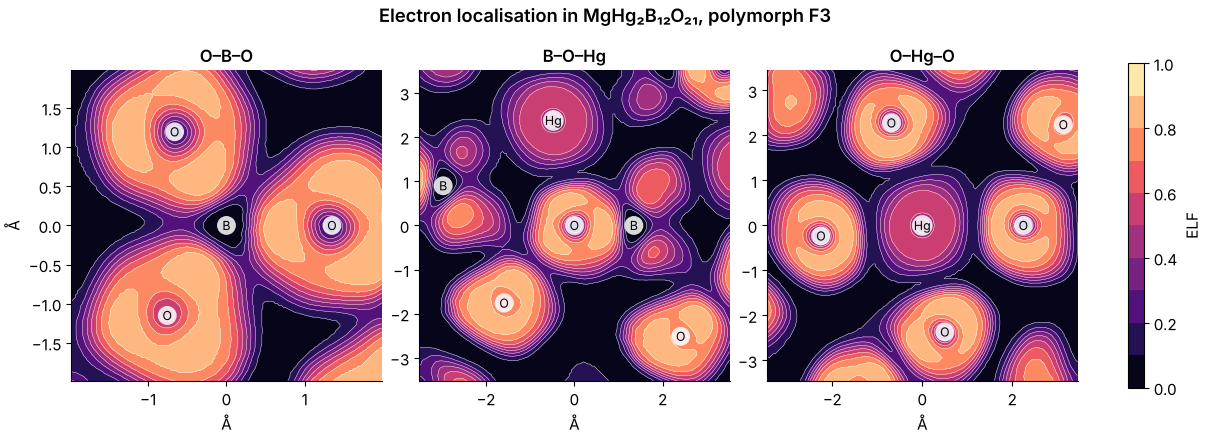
The electron localisation function of the valence electrons in planes through O–B–O, B–O–Hg and O–Hg–O. Atoms within 0.35 Å of a plane are labelled, and values inside their cores mean nothing. Any specks or ragged edges where the density is low are numerical noise.

VASP averages an electron's electrostatic energy in the smooth density over a small sphere round each nucleus. Between atoms of one element, a lower energy tends to bind the core electrons more tightly. It isn't a core level, which also feels exchange and correlation, and the true shape of the atom's own shells inside its sphere. So calculated core levels can split by more or less. These are VASP's values in eV, with the atoms in order of atomic number.

```
 average (electrostatic) potential at core
       1 -30.4759       2 -30.4759       3 -30.3653       4 -30.2616       5 -30.5364
       6 -30.5226       7 -30.1348       8 -30.1420       9 -30.4838      10 -30.5011
      11 -30.1596      12 -30.2704      13-120.6239      14-120.6607      15-120.8839
      16-121.0524      17-120.7617      18-120.5141      19-119.4104      20-120.6205
      21-120.5782      22-120.4267      23-120.5733      24-120.5053      25-120.4931
      26-119.3612      27-120.5214      28-120.5558      29-120.7774      30-120.4749
      31-120.6339      32-120.6317      33-119.5529      34 -39.4493      35 -95.9531
      36 -96.1629
```

| Site | Energy at the core (eV) | Below the element's mean (eV) | Madelung potential of the Bader charges (V) | Of the nominal charges (V) |
| --- | --- | --- | --- | --- |
| Mg | -39.449 | 0.00 | -19.61 | -23.61 |
| Hg1 | -95.953 | -0.10 | -13.32 | -19.64 |
| Hg2 | -96.163 | +0.10 | -12.88 | -19.18 |
| B1 | -30.476 | +0.12 | -33.76 | -42.36 |
| B2 | -30.476 | +0.12 | -33.79 | -42.42 |
| B3 | -30.365 | 0.00 | -35.02 | -43.83 |
| B4 | -30.262 | -0.10 | -35.27 | -43.98 |
| B5 | -30.536 | +0.18 | -34.11 | -43.06 |
| B6 | -30.523 | +0.16 | -33.87 | -42.82 |
| B7 | -30.135 | -0.23 | -35.69 | -44.46 |
| B8 | -30.142 | -0.22 | -36.17 | -44.88 |
| B9 | -30.484 | +0.12 | -33.81 | -42.60 |
| B10 | -30.501 | +0.14 | -34.01 | -42.72 |
| B11 | -30.160 | -0.20 | -36.15 | -44.76 |
| B12 | -30.270 | -0.09 | -35.45 | -44.25 |
| O1 | -120.624 | +0.17 | +25.30 | +31.77 |
| O2 | -120.661 | +0.20 | +24.46 | +31.47 |
| O3 | -120.884 | +0.43 | +24.95 | +31.90 |
| O4 | -121.052 | +0.59 | +24.66 | +31.72 |
| O5 | -120.762 | +0.30 | +24.48 | +31.51 |
| O6 | -120.514 | +0.06 | +25.26 | +31.65 |
| O7 | -119.410 | -1.05 | +25.55 | +30.76 |
| O8 | -120.621 | +0.16 | +25.48 | +31.25 |
| O9 | -120.578 | +0.12 | +24.50 | +31.11 |
| O10 | -120.427 | -0.03 | +25.34 | +31.01 |
| O11 | -120.573 | +0.12 | +24.16 | +31.12 |
| O12 | -120.505 | +0.05 | +25.61 | +31.16 |
| O13 | -120.493 | +0.04 | +24.17 | +30.99 |
| O14 | -119.361 | -1.10 | +25.91 | +31.08 |
| O15 | -120.521 | +0.06 | +24.65 | +31.36 |
| O16 | -120.556 | +0.10 | +25.66 | +31.32 |
| O17 | -120.777 | +0.32 | +23.90 | +31.01 |
| O18 | -120.475 | +0.02 | +25.49 | +31.18 |
| O19 | -120.634 | +0.18 | +25.11 | +31.66 |
| O20 | -120.632 | +0.17 | +25.53 | +31.36 |
| O21 | -119.553 | -0.90 | +25.79 | +31.00 |

The Madelung potentials are Ewald sums over point charges at the other nuclei. A higher one binds electrons more tightly, but it leaves out the atom's own charge and the shapes of its neighbours, so it need not follow small shifts. Their energy, E = ½ Σ qV, is -26.53 eV per atom with the Bader charges and -41.75 with the nominal ones.

## Thermal expansion and heat capacity of polymorph F3

The phonons here are calculated in the learned interatomic potential that was used for the structure search.

A harmonic crystal doesn't expand. A real one does because its frequencies change with strain, so that straining it can lower the phonons' free energy at the cost of some elastic energy. Two routes are taken. The first expands to first order about the static structure, which gives every direction. The second finds the least of the free energy over several volumes, which also gives the bulk modulus against temperature, but it keeps the static shape of the cell at each volume. Neither includes the change of frequency that the phonons' own amplitudes bring.

Polymorph F3's values are those of ordering F3-1 (P1, 36 atoms) alone. It stands for 100% of the weight at 300 K, which is its own and that of any other orderings that weren't calculated and are assigned to it. It is periodic, so disorder among the sites isn't included.

### Polymorph F3

The ordering (P1, 36 atoms) was taken from DFT and relaxed again in the learned potential, since phonons need a structure at rest in the forces that are used. Its volume went from 9.404 to 9.369 Å³ per atom, a change of −0.4%, and the furthest that an atom moved within the cell was 0.062 Å. The conventional cell is then a = 7.177, b = 7.588 and c = 7.620 Å, with α = 60.2°, β = 79.6° and γ = 69.4°.

The force constants come from moving each of the 36 atoms of the primitive cell by ±0.02 Å along three axes, in a supercell of 3492 atoms whose shortest repeat is 34.2 Å. On a mesh of 8×8×8 wave vectors, which avoids Γ, the frequencies reach 45.13 THz and average 19.31 THz. As interpolated, the lowest is imaginary, at 0.39i THz, and the 0.02% of the modes that are imaginary or under 0.1 THz are left out of every sum.

The softest interpolated modes were calculated again in supercells that hold their wave vectors, which are given in the conventional cell's reciprocal axes.

| q | Atoms in the supercell | Lowest mode as interpolated (THz) | Calculated directly (THz) |
| --- | --- | --- | --- |
| (0, 0, 1/2) | 72 | 0.43i | 0.36i |

The mesh's modes are spread as follows, per atom of the crystal. Each mode is divided among the elements by their shares of its kinetic energy.

| Frequency (THz) | All | B | O | Mg | Hg |
| --- | --- | --- | --- | --- | --- |
| 0.00 to 1.50 | 0.0369 | 0.0024 | 0.0212 | 0.0003 | 0.0130 |
| 1.50 to 3.01 | 0.1657 | 0.0065 | 0.0460 | 0.0007 | 0.1125 |
| 3.01 to 4.51 | 0.1250 | 0.0132 | 0.0867 | 0.0021 | 0.0229 |
| 4.51 to 6.02 | 0.1478 | 0.0220 | 0.1108 | 0.0040 | 0.0110 |
| 6.02 to 7.52 | 0.1151 | 0.0189 | 0.0833 | 0.0101 | 0.0028 |
| 7.52 to 9.03 | 0.1509 | 0.0167 | 0.0955 | 0.0371 | 0.0016 |
| 9.03 to 10.53 | 0.1343 | 0.0159 | 0.0995 | 0.0183 | 0.0007 |
| 10.53 to 12.03 | 0.1360 | 0.0192 | 0.1128 | 0.0035 | 0.0005 |
| 12.03 to 13.54 | 0.1216 | 0.0192 | 0.0999 | 0.0021 | 0.0004 |
| 13.54 to 15.04 | 0.1678 | 0.0272 | 0.1376 | 0.0026 | 0.0004 |
| 15.04 to 16.55 | 0.1150 | 0.0223 | 0.0913 | 0.0012 | 0.0003 |
| 16.55 to 18.05 | 0.0747 | 0.0256 | 0.0487 | 0.0002 | 0.0001 |
| 18.05 to 19.56 | 0.1254 | 0.0488 | 0.0763 | 0.0003 | 0.0001 |
| 19.56 to 21.06 | 0.1002 | 0.0433 | 0.0567 | 0.0001 | 0.0000 |
| 21.06 to 22.57 | 0.1997 | 0.0925 | 0.1069 | 0.0002 | 0.0001 |
| 22.57 to 24.07 | 0.0840 | 0.0385 | 0.0454 | 0.0000 | 0.0000 |
| 24.07 to 25.57 | 0.1379 | 0.0770 | 0.0607 | 0.0002 | 0.0000 |
| 25.57 to 27.08 | 0.1189 | 0.0656 | 0.0532 | 0.0001 | 0.0000 |
| 27.08 to 28.58 | 0.0758 | 0.0403 | 0.0355 | 0.0001 | 0.0000 |
| 28.58 to 30.09 | 0.0001 | 0.0001 | 0.0000 | 0.0000 | 0.0000 |
| 30.09 to 31.59 | 0.0293 | 0.0071 | 0.0222 | 0.0000 | 0.0000 |
| 31.59 to 33.10 | 0.1374 | 0.0405 | 0.0968 | 0.0001 | 0.0000 |
| 33.10 to 34.60 | 0.0043 | 0.0036 | 0.0008 | 0.0000 | 0.0000 |
| 34.60 to 36.10 | 0.0909 | 0.0694 | 0.0215 | 0.0000 | 0.0000 |
| 36.10 to 37.61 | 0.0650 | 0.0360 | 0.0290 | 0.0000 | 0.0000 |
| 37.61 to 39.11 | 0.0781 | 0.0549 | 0.0232 | 0.0000 | 0.0000 |
| 39.11 to 40.62 | 0.0943 | 0.0667 | 0.0275 | 0.0000 | 0.0000 |
| 40.62 to 42.12 | 0.0629 | 0.0417 | 0.0212 | 0.0000 | 0.0000 |
| 42.12 to 43.63 | 0.0753 | 0.0477 | 0.0276 | 0.0000 | 0.0000 |
| 43.63 to 45.13 | 0.0291 | 0.0172 | 0.0118 | 0.0000 | 0.0000 |

#### Heat capacity and entropy

With x = hν/kT, a mode adds k·x²eˣ/(eˣ − 1)² to the heat capacity, k[x/(eˣ − 1) − ln(1 − e⁻ˣ)] to the entropy, and hν/2 + kT ln(1 − e⁻ˣ) to the free energy. These are averaged over the mesh, and given per atom. The mean square frequency is 518.88 THz², which corresponds to a Debye temperature of (h/k)·√(5⟨ν²⟩/3) = 1411 K.

| T (K) | Free energy (meV) | Energy (meV) | Entropy (k) | Cv (k) | Cv (J/(g K)) |
| --- | --- | --- | --- | --- | --- |
| 0 | 119.80 | 119.80 | 0.0000 | 0.0000 | 0.0000 |
| 30 | 119.76 | 119.89 | 0.0500 | 0.1074 | 0.0361 |
| 40 | 119.70 | 120.01 | 0.0894 | 0.1695 | 0.0569 |
| 50 | 119.60 | 120.18 | 0.1339 | 0.2319 | 0.0779 |
| 75 | 119.18 | 120.85 | 0.2574 | 0.3873 | 0.1301 |
| 100 | 118.49 | 121.85 | 0.3899 | 0.5412 | 0.1818 |
| 125 | 117.50 | 123.18 | 0.5270 | 0.6925 | 0.2326 |
| 150 | 116.21 | 124.83 | 0.6664 | 0.8399 | 0.2821 |
| 200 | 112.74 | 129.06 | 0.9467 | 1.1185 | 0.3757 |
| 250 | 108.06 | 134.43 | 1.2239 | 1.3699 | 0.4601 |
| 300 | 102.20 | 140.82 | 1.4937 | 1.5913 | 0.5345 |
| 350 | 95.20 | 148.10 | 1.7537 | 1.7827 | 0.5987 |
| 400 | 87.11 | 156.14 | 2.0027 | 1.9460 | 0.6536 |
| 450 | 77.96 | 164.83 | 2.2402 | 2.0844 | 0.7001 |
| 500 | 67.82 | 174.07 | 2.4660 | 2.2011 | 0.7393 |
| 600 | 44.74 | 193.87 | 2.8843 | 2.3829 | 0.8003 |
| 700 | 18.23 | 214.99 | 3.2620 | 2.5134 | 0.8442 |
| 800 | −11.38 | 237.08 | 3.6041 | 2.6088 | 0.8762 |
| 900 | −43.80 | 259.88 | 3.9157 | 2.6799 | 0.9001 |
| 1000 | −78.79 | 283.22 | 4.2010 | 2.7339 | 0.9182 |

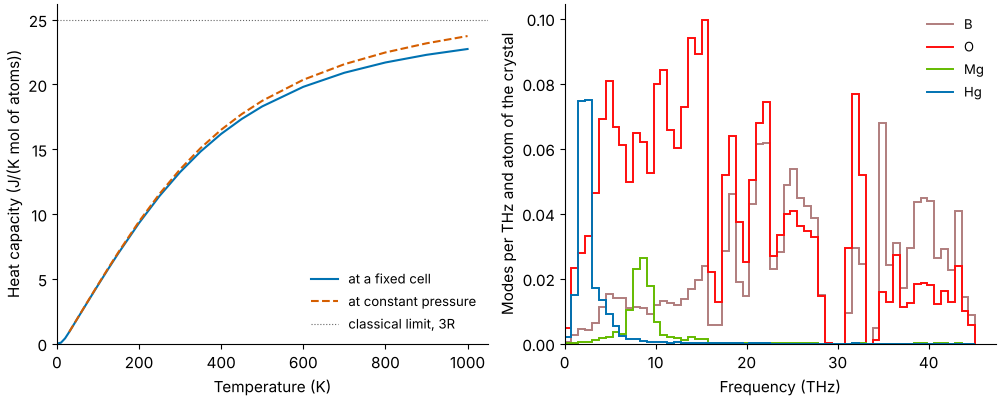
The lattice's heat capacity in F3 (left), and the density of the phonons from which it comes, divided among the elements by their shares of each mode's kinetic energy (right).

#### Stiffness

The cell was strained by ±0.6% in each of the six Voigt directions, with shears as engineering strains, and its atoms were relaxed each time. x, y and z are the Cartesian axes in which the conventional cell's unit vectors are a = (1.000, 0.000, 0.000), b = (0.352, 0.936, 0.000), c = (0.180, 0.463, 0.868). Stresses are in GPa, and positive in tension.

| Strain | xx | yy | zz | yz | xz | xy | Energy (meV/atom) | Largest shift (Å) |
| --- | --- | --- | --- | --- | --- | --- | --- | --- |
| +xx | 0.959 | 0.358 | 0.235 | 0.002 | 0.017 | −0.119 | 0.168 | 0.043 |
| −xx | −0.968 | −0.350 | −0.252 | −0.010 | −0.016 | 0.127 | 0.170 | 0.044 |
| +yy | 0.350 | 1.339 | 0.339 | −0.062 | 0.025 | 0.295 | 0.235 | 0.046 |
| −yy | −0.360 | −1.359 | −0.346 | 0.051 | −0.023 | −0.294 | 0.238 | 0.041 |
| +zz | 0.241 | 0.337 | 1.815 | −0.065 | −0.060 | −0.081 | 0.318 | 0.059 |
| −zz | −0.244 | −0.344 | −1.823 | 0.063 | 0.056 | 0.077 | 0.320 | 0.062 |
| +yz | 0.009 | −0.051 | −0.074 | 0.717 | 0.091 | 0.055 | 0.126 | 0.033 |
| −yz | −0.005 | 0.061 | 0.060 | −0.723 | −0.091 | −0.053 | 0.132 | 0.022 |
| +xz | 0.016 | 0.023 | −0.057 | 0.090 | 0.214 | 0.042 | 0.042 | 0.014 |
| −xz | −0.017 | −0.025 | 0.057 | −0.091 | −0.217 | −0.040 | 0.043 | 0.014 |
| +xy | −0.123 | 0.291 | −0.079 | 0.051 | 0.042 | 0.424 | 0.079 | 0.023 |
| −xy | 0.123 | −0.296 | 0.078 | −0.056 | −0.041 | −0.423 | 0.079 | 0.023 |

Each column of the stiffness is the difference between two such stresses over 0.012. So C₁₁ = (0.959 − (−0.968))/0.012 = 160.5 GPa. Making the matrix symmetric and giving it the relaxed structure's symmetry changes no entry by more than 0.3 GPa.

| C (GPa) | xx | yy | zz | yz | xz | xy |
| --- | --- | --- | --- | --- | --- | --- |
| xx | 160.5 | 59.1 | 40.5 | 1.1 | 2.8 | −20.5 |
| yy | 59.1 | 224.8 | 56.9 | −9.4 | 3.9 | 49.0 |
| zz | 40.5 | 56.9 | 303.2 | −10.9 | −9.6 | −13.1 |
| yz | 1.1 | −9.4 | −10.9 | 120.0 | 15.2 | 9.0 |
| xz | 2.8 | 3.9 | −9.6 | 15.2 | 35.9 | 6.9 |
| xy | −20.5 | 49.0 | −13.1 | 9.0 | 6.9 | 70.6 |

Its least eigenvalue is 31.7 GPa, so it resists every strain. Its inverse is the compliance S, and one over the sum of S's upper left nine entries is the static bulk modulus under even pressure, 104.7 GPa.

#### Grüneisen parameters

The force constants were calculated again in each of the twelve strained cells. A mode with eigenvector e and angular frequency ω then has γᵢ = −⟨e|∂D/∂εᵢ|e⟩/(2ω²) = −∂ln ω/∂εᵢ, where D is the dynamical matrix, and its volume parameter is the mean of γ along x, y and z. The optical modes at Γ are these. Modes within 0.005 THz share their mean. No separate long-range electric term is added to the phonons, so the splitting of longitudinal from transverse optical modes is missing at Γ and rough near it.

| Mode | THz | Mostly | γ xx | γ yy | γ zz | γ volume |
| --- | --- | --- | --- | --- | --- | --- |
| 4 | 1.14 | O 90% | 8.46 | 8.30 | −3.70 | 4.36 |
| 5 | 1.90 | O 50% | 4.80 | 4.19 | 2.32 | 3.77 |
| 6 | 2.14 | Hg 84% | 0.68 | −0.03 | −1.00 | −0.11 |
| 7 | 2.42 | Hg 46% | 0.89 | −0.31 | −2.47 | −0.63 |
| 8 | 2.57 | Hg 75% | 1.31 | −0.28 | −0.58 | 0.15 |
| 9 | 2.77 | Hg 57% | 7.04 | 4.92 | 3.12 | 5.03 |
| 10 | 3.41 | O 67% | 1.07 | −1.73 | 1.62 | 0.32 |
| 11 | 3.60 | O 76% | 1.13 | 0.16 | −0.83 | 0.15 |
| 12 | 3.76 | O 72% | 3.39 | 0.99 | 0.44 | 1.61 |
| 13 | 4.10 | O 68% | 3.18 | 1.88 | 2.55 | 2.53 |
| 14 | 4.20 | O 72% | 2.58 | 0.34 | −0.80 | 0.71 |
| 15 | 4.61 | O 68% | 2.58 | 0.56 | 0.02 | 1.06 |
| 16 | 4.71 | O 78% | 0.96 | 0.32 | 0.84 | 0.71 |
| 17 | 5.28 | O 76% | 2.15 | 2.99 | 1.18 | 2.11 |
| 18 | 5.65 | O 60% | 1.42 | 3.37 | 1.29 | 2.02 |
| 19 | 6.26 | O 80% | 3.07 | 3.25 | 0.62 | 2.31 |
| 20 | 7.75 | Mg 76% | 0.75 | 4.25 | 1.69 | 2.23 |
| 21 | 8.01 | O 91% | 0.52 | −0.19 | −0.10 | 0.07 |
| 22 | 8.31 | O 83% | 0.11 | −0.21 | 0.42 | 0.11 |
| 23 | 8.35 | O 86% | 0.74 | 0.81 | −0.21 | 0.45 |
| 24 | 8.49 | O 75% | 0.63 | 0.31 | 0.64 | 0.53 |
| 25 | 8.71 | Mg 58% | 2.06 | 0.55 | 2.13 | 1.58 |
| 26 | 9.10 | Mg 57% | 1.63 | 0.77 | 1.89 | 1.43 |
| 27 | 9.80 | O 85% | 0.50 | −0.15 | 0.47 | 0.27 |
| 28 | 9.93 | O 87% | 0.28 | 0.28 | −0.51 | 0.01 |
| 29 | 10.09 | O 83% | 0.82 | 0.23 | 0.44 | 0.49 |
| 30 | 10.27 | O 85% | −0.05 | −0.35 | 1.06 | 0.22 |
| 31 | 10.41 | O 79% | 0.77 | 0.41 | 0.44 | 0.54 |
| 32 | 10.48 | O 91% | 1.24 | 0.52 | −0.25 | 0.50 |
| 33 | 10.98 | O 81% | 0.69 | 0.36 | 0.90 | 0.65 |
| 34 | 11.05 | O 83% | 0.82 | 0.40 | 0.31 | 0.51 |
| 35 | 11.26 | O 89% | 1.08 | 0.58 | 0.54 | 0.73 |
| 36 | 11.64 | O 80% | 0.74 | 0.80 | 1.51 | 1.02 |
| 37 | 12.17 | O 80% | 0.50 | 0.47 | 1.15 | 0.71 |
| 38 | 12.42 | O 79% | 0.86 | 1.04 | 1.22 | 1.04 |
| 39 | 12.71 | O 86% | 1.11 | 1.06 | 0.39 | 0.85 |
| 40 | 12.88 | O 72% | 0.24 | 0.64 | 0.71 | 0.53 |
| 41 | 13.13 | O 79% | 0.32 | 0.73 | 0.57 | 0.54 |
| 42 | 13.18 | O 77% | 0.58 | 0.88 | 0.56 | 0.67 |
| 43 | 13.70 | O 69% | 0.48 | 0.33 | 1.04 | 0.62 |
| 44 | 13.99 | O 77% | 0.98 | 1.03 | 1.13 | 1.05 |
| 45 | 14.15 | O 79% | 0.94 | 1.21 | 1.35 | 1.17 |
| 46 | 14.29 | O 75% | 0.63 | 0.82 | 0.86 | 0.77 |
| 47 | 14.45 | O 77% | 1.25 | 0.97 | 1.34 | 1.19 |
| 48 | 14.57 | O 86% | 1.81 | 1.72 | 0.90 | 1.47 |
| 49 | 14.84 | O 81% | 0.61 | 0.87 | 1.15 | 0.88 |
| 50 | 15.38 | O 84% | 1.27 | 1.33 | 1.28 | 1.29 |
| 51 | 15.80 | O 78% | 0.74 | 1.30 | 1.41 | 1.15 |
| 52 | 17.49 | O 79% | 0.25 | 0.62 | 0.83 | 0.57 |
| 53 | 17.85 | O 72% | 0.44 | 0.43 | 0.88 | 0.58 |
| 54 | 18.15 | O 75% | 0.45 | 0.92 | 0.62 | 0.66 |
| 55 | 18.43 | O 73% | 0.39 | 0.49 | 0.70 | 0.53 |
| 56 | 18.54 | O 73% | 0.37 | 0.74 | 0.67 | 0.59 |
| 57 | 18.66 | B 76% | 0.05 | −0.18 | −0.02 | −0.05 |
| 58 | 18.83 | O 69% | 0.67 | 0.69 | 0.71 | 0.69 |
| 59 | 20.78 | B 57% | −0.21 | −0.17 | −0.22 | −0.20 |
| 60 | 20.91 | B 57% | −0.25 | −0.03 | 0.25 | −0.01 |
| 61 | 21.20 | O 51% | −0.10 | 0.18 | 0.35 | 0.14 |
| 62 | 21.34 | B 59% | −0.15 | 0.04 | 0.44 | 0.11 |
| 63 | 21.72 | B 51% | −0.10 | 0.31 | 0.35 | 0.19 |
| 64 | 21.84 | O 59% | 0.07 | 0.40 | 0.53 | 0.33 |
| 65 | 21.92 | O 66% | 0.15 | 0.38 | 0.62 | 0.38 |
| 66 | 22.05 | B 59% | −0.06 | 0.05 | 0.16 | 0.05 |
| 67 | 22.12 | O 62% | 0.41 | 0.73 | 0.59 | 0.58 |
| 68 | 22.40 | O 75% | 0.29 | 0.64 | 0.72 | 0.55 |
| 69 | 22.48 | O 66% | 0.32 | 0.71 | 0.77 | 0.60 |
| 70 | 22.74 | O 53% | 0.09 | 0.42 | 0.67 | 0.39 |
| 71 | 23.30 | O 50% | 0.23 | 0.51 | 1.05 | 0.60 |
| 72 | 23.68 | O 56% | 0.50 | 0.79 | 1.20 | 0.83 |
| 73 | 23.76 | B 55% | 0.32 | 0.80 | 0.72 | 0.61 |
| 74 | 24.15 | B 56% | 0.38 | 0.84 | 1.01 | 0.74 |
| 75 | 24.28 | O 51% | 0.34 | 0.84 | 1.46 | 0.88 |
| 76 | 24.33 | B 56% | 0.58 | 0.66 | 1.13 | 0.79 |
| 77 | 24.96 | B 56% | 0.29 | 0.88 | 1.14 | 0.77 |
| 78 | 25.33 | B 59% | 0.70 | 1.13 | 1.06 | 0.96 |
| 79 | 25.40 | B 59% | 0.51 | 1.00 | 1.97 | 1.16 |
| 80 | 25.52 | B 52% | 0.49 | 0.95 | 1.05 | 0.83 |
| 81 | 25.79 | B 60% | 0.26 | 1.01 | 1.02 | 0.77 |
| 82 | 26.42 | B 62% | 0.88 | 1.69 | 1.09 | 1.22 |
| 83 | 27.69 | B 58% | 0.47 | 1.22 | 1.46 | 1.05 |
| 84 | 28.05 | B 53% | 0.47 | 1.13 | 1.42 | 1.01 |
| 85 | 31.09 | O 85% | 0.23 | 0.43 | 0.49 | 0.38 |
| 86 | 31.70 | O 87% | 0.14 | 0.37 | 0.67 | 0.39 |
| 87 | 32.20 | O 65% | 0.14 | 0.41 | 0.66 | 0.40 |
| 88 | 32.34 | O 63% | 0.43 | 0.64 | 0.59 | 0.55 |
| 89 | 32.45 | O 70% | 0.28 | 0.53 | 0.89 | 0.56 |
| 90 | 32.63 | O 66% | 0.20 | 0.56 | 0.61 | 0.46 |
| 91 | 34.57 | B 81% | 0.47 | 0.41 | 0.35 | 0.41 |
| 92 | 34.83 | B 81% | 0.71 | 0.63 | 0.30 | 0.55 |
| 93 | 35.65 | B 62% | 0.61 | 0.36 | 0.19 | 0.39 |
| 94 | 35.95 | B 64% | 0.64 | 0.34 | 0.43 | 0.47 |
| 95 | 36.66 | B 51% | 0.57 | 0.23 | 0.49 | 0.43 |
| 96 | 37.66 | B 72% | 0.06 | 0.15 | 0.63 | 0.28 |
| 97 | 38.20 | B 73% | 0.07 | 0.30 | 1.17 | 0.51 |
| 98 | 38.38 | B 69% | 0.12 | 0.52 | 0.69 | 0.44 |
| 99 | 38.55 | B 70% | 0.12 | 0.56 | 0.58 | 0.42 |
| 100 | 39.40 | O 55% | 0.46 | −0.05 | 0.14 | 0.18 |
| 101 | 39.71 | B 73% | 0.15 | 0.73 | 0.57 | 0.48 |
| 102 | 40.32 | B 72% | 0.13 | 0.61 | 0.65 | 0.46 |
| 103 | 40.69 | B 76% | 0.20 | 0.80 | 0.77 | 0.59 |
| 104 | 41.27 | B 72% | 0.10 | 0.48 | 0.64 | 0.40 |
| 105 | 41.90 | B 63% | 0.12 | 0.35 | 0.70 | 0.39 |
| 106 | 41.94 | B 66% | 0.31 | 0.82 | 0.48 | 0.54 |
| 107 | 43.06 | B 64% | 0.29 | 0.62 | 0.46 | 0.46 |
| 108 | 43.65 | B 58% | 0.22 | 0.50 | 0.44 | 0.38 |

Over the whole mesh, with the branches numbered by frequency at each wave vector:

| Branch | Range (THz) | Mean γ | Its standard deviation | Heat capacity at 300 K (k) | Mostly |
| --- | --- | --- | --- | --- | --- |
| 1 | 0.39i to 1.47 | 11.41 | 19.34 | 0.978 | O 63% |
| 2 | 0.47 to 1.97 | 3.02 | 2.38 | 0.995 | Hg 60% |
| 3 | 0.68 to 2.22 | 0.60 | 1.07 | 0.993 | Hg 67% |
| 4 | 1.17 to 2.32 | 0.67 | 1.01 | 0.991 | Hg 75% |
| 5 | 1.92 to 2.52 | 0.50 | 0.61 | 0.989 | Hg 76% |
| 6 | 2.15 to 2.77 | 0.54 | 0.56 | 0.987 | Hg 69% |
| 7 | 2.36 to 2.93 | 0.88 | 0.58 | 0.985 | Hg 64% |
| 8 | 2.57 to 3.48 | 2.51 | 1.15 | 0.980 | O 59% |
| 9 | 2.82 to 4.18 | 1.68 | 1.07 | 0.974 | O 66% |
| 10 | 3.19 to 4.41 | 1.06 | 0.59 | 0.969 | O 72% |
| 11 | 3.52 to 4.76 | 1.12 | 0.48 | 0.964 | O 74% |
| 12 | 3.64 to 4.96 | 1.08 | 0.56 | 0.959 | O 74% |
| 13 | 3.88 to 5.18 | 0.94 | 0.39 | 0.954 | O 74% |
| 14 | 4.12 to 5.37 | 1.03 | 0.35 | 0.950 | O 75% |
| 15 | 4.58 to 5.78 | 1.01 | 0.34 | 0.943 | O 74% |
| 16 | 4.75 to 5.94 | 1.16 | 0.29 | 0.938 | O 76% |
| 17 | 5.19 to 6.22 | 1.20 | 0.45 | 0.932 | O 76% |
| 18 | 5.57 to 6.72 | 0.98 | 0.54 | 0.923 | O 74% |
| 19 | 5.89 to 6.86 | 1.12 | 0.59 | 0.916 | O 75% |
| 20 | 6.49 to 7.93 | 0.71 | 0.40 | 0.902 | O 72% |
| 21 | 6.67 to 8.16 | 0.80 | 0.30 | 0.895 | O 70% |
| 22 | 6.91 to 8.27 | 1.08 | 0.56 | 0.886 | O 62% |
| 23 | 7.41 to 8.41 | 1.00 | 0.47 | 0.879 | O 66% |
| 24 | 7.63 to 8.62 | 0.97 | 0.41 | 0.872 | O 67% |
| 25 | 7.89 to 8.90 | 0.93 | 0.32 | 0.862 | O 62% |
| 26 | 8.30 to 9.21 | 0.97 | 0.29 | 0.853 | O 59% |
| 27 | 8.49 to 9.80 | 0.82 | 0.30 | 0.844 | O 66% |
| 28 | 8.92 to 9.95 | 0.90 | 0.35 | 0.835 | O 63% |
| 29 | 9.26 to 10.14 | 0.89 | 0.39 | 0.824 | O 67% |
| 30 | 9.62 to 10.25 | 0.52 | 0.20 | 0.813 | O 79% |
| 31 | 9.88 to 10.47 | 0.57 | 0.19 | 0.804 | O 81% |
| 32 | 10.23 to 10.76 | 0.50 | 0.19 | 0.794 | O 84% |
| 33 | 10.53 to 10.96 | 0.53 | 0.16 | 0.786 | O 86% |
| 34 | 10.75 to 11.24 | 0.54 | 0.18 | 0.777 | O 83% |
| 35 | 11.13 to 11.70 | 0.69 | 0.11 | 0.765 | O 81% |
| 36 | 11.28 to 12.16 | 0.67 | 0.13 | 0.752 | O 82% |
| 37 | 11.60 to 12.44 | 0.81 | 0.14 | 0.741 | O 81% |
| 38 | 12.12 to 12.74 | 0.74 | 0.12 | 0.725 | O 81% |
| 39 | 12.44 to 13.14 | 0.70 | 0.15 | 0.712 | O 83% |
| 40 | 12.71 to 13.36 | 0.79 | 0.12 | 0.702 | O 83% |
| 41 | 12.98 to 13.82 | 0.81 | 0.13 | 0.690 | O 83% |
| 42 | 13.32 to 14.01 | 0.94 | 0.15 | 0.679 | O 82% |
| 43 | 13.68 to 14.23 | 1.07 | 0.13 | 0.668 | O 84% |
| 44 | 14.03 to 14.48 | 1.04 | 0.12 | 0.661 | O 84% |
| 45 | 14.07 to 14.71 | 1.03 | 0.12 | 0.653 | O 82% |
| 46 | 14.29 to 14.97 | 1.01 | 0.14 | 0.644 | O 81% |
| 47 | 14.40 to 15.23 | 1.00 | 0.13 | 0.633 | O 80% |
| 48 | 14.60 to 15.43 | 1.01 | 0.16 | 0.626 | O 79% |
| 49 | 14.81 to 15.56 | 1.03 | 0.16 | 0.619 | O 79% |
| 50 | 15.33 to 15.91 | 1.05 | 0.12 | 0.611 | O 79% |
| 51 | 15.69 to 16.20 | 1.14 | 0.06 | 0.599 | O 78% |
| 52 | 16.88 to 18.02 | 0.38 | 0.12 | 0.547 | O 66% |
| 53 | 17.33 to 18.13 | 0.44 | 0.12 | 0.531 | O 64% |
| 54 | 17.73 to 18.34 | 0.42 | 0.15 | 0.523 | O 63% |
| 55 | 17.91 to 18.61 | 0.43 | 0.18 | 0.515 | O 63% |
| 56 | 18.24 to 18.79 | 0.35 | 0.17 | 0.504 | O 55% |
| 57 | 18.42 to 19.10 | 0.40 | 0.17 | 0.497 | O 59% |
| 58 | 18.83 to 19.49 | 0.49 | 0.12 | 0.484 | O 67% |
| 59 | 19.38 to 20.77 | 0.21 | 0.19 | 0.452 | O 59% |
| 60 | 19.64 to 20.98 | 0.28 | 0.15 | 0.444 | O 59% |
| 61 | 20.04 to 21.25 | 0.35 | 0.14 | 0.431 | O 56% |
| 62 | 20.57 to 21.36 | 0.24 | 0.10 | 0.422 | O 53% |
| 63 | 20.87 to 21.74 | 0.33 | 0.10 | 0.414 | O 55% |
| 64 | 21.13 to 21.90 | 0.30 | 0.08 | 0.406 | O 54% |
| 65 | 21.45 to 21.96 | 0.24 | 0.10 | 0.400 | O 52% |
| 66 | 21.59 to 22.16 | 0.23 | 0.11 | 0.394 | O 53% |
| 67 | 21.78 to 22.36 | 0.23 | 0.12 | 0.389 | O 54% |
| 68 | 21.95 to 22.43 | 0.27 | 0.11 | 0.383 | O 55% |
| 69 | 22.21 to 22.64 | 0.29 | 0.12 | 0.378 | O 55% |
| 70 | 22.54 to 23.45 | 0.54 | 0.07 | 0.360 | O 54% |
| 71 | 22.99 to 23.78 | 0.60 | 0.07 | 0.349 | O 55% |
| 72 | 23.22 to 24.20 | 0.64 | 0.07 | 0.339 | O 54% |
| 73 | 23.83 to 24.52 | 0.82 | 0.08 | 0.323 | B 54% |
| 74 | 24.17 to 24.86 | 0.85 | 0.06 | 0.317 | B 56% |
| 75 | 24.32 to 25.20 | 0.80 | 0.08 | 0.308 | B 57% |
| 76 | 24.40 to 25.50 | 0.82 | 0.09 | 0.301 | B 56% |
| 77 | 24.98 to 25.78 | 0.83 | 0.08 | 0.292 | B 56% |
| 78 | 25.26 to 26.07 | 0.84 | 0.10 | 0.285 | B 54% |
| 79 | 25.43 to 26.67 | 0.86 | 0.09 | 0.276 | B 55% |
| 80 | 25.51 to 26.89 | 0.90 | 0.07 | 0.270 | B 55% |
| 81 | 25.84 to 27.11 | 0.85 | 0.11 | 0.263 | B 55% |
| 82 | 26.47 to 27.64 | 0.96 | 0.10 | 0.251 | B 56% |
| 83 | 27.26 to 27.93 | 0.93 | 0.06 | 0.242 | B 54% |
| 84 | 27.57 to 28.68 | 0.94 | 0.06 | 0.234 | B 51% |
| 85 | 31.08 to 31.57 | 0.38 | 0.02 | 0.170 | O 76% |
| 86 | 31.54 to 31.88 | 0.41 | 0.05 | 0.163 | O 80% |
| 87 | 31.81 to 32.21 | 0.47 | 0.04 | 0.159 | O 68% |
| 88 | 31.99 to 32.38 | 0.51 | 0.03 | 0.155 | O 69% |
| 89 | 32.32 to 32.64 | 0.53 | 0.04 | 0.151 | O 68% |
| 90 | 32.45 to 32.80 | 0.50 | 0.03 | 0.149 | O 68% |
| 91 | 34.54 to 34.84 | 0.43 | 0.04 | 0.121 | B 84% |
| 92 | 34.80 to 35.23 | 0.49 | 0.04 | 0.117 | B 80% |
| 93 | 35.13 to 35.69 | 0.50 | 0.05 | 0.112 | B 75% |
| 94 | 35.92 to 36.32 | 0.44 | 0.03 | 0.104 | B 54% |
| 95 | 36.51 to 36.84 | 0.44 | 0.01 | 0.098 | B 53% |
| 96 | 37.08 to 37.75 | 0.37 | 0.04 | 0.090 | B 62% |
| 97 | 37.97 to 38.55 | 0.39 | 0.06 | 0.083 | B 71% |
| 98 | 38.35 to 38.92 | 0.42 | 0.05 | 0.080 | B 70% |
| 99 | 38.61 to 39.58 | 0.39 | 0.04 | 0.076 | B 70% |
| 100 | 39.26 to 39.99 | 0.43 | 0.05 | 0.072 | B 71% |
| 101 | 39.66 to 40.28 | 0.46 | 0.04 | 0.069 | B 70% |
| 102 | 40.04 to 40.80 | 0.56 | 0.07 | 0.065 | B 71% |
| 103 | 40.49 to 41.27 | 0.41 | 0.08 | 0.062 | B 68% |
| 104 | 41.06 to 42.18 | 0.44 | 0.05 | 0.056 | B 64% |
| 105 | 41.89 to 42.92 | 0.39 | 0.08 | 0.053 | B 64% |
| 106 | 41.93 to 43.42 | 0.42 | 0.05 | 0.049 | B 63% |
| 107 | 43.05 to 43.80 | 0.44 | 0.06 | 0.047 | B 62% |
| 108 | 43.64 to 45.13 | 0.34 | 0.13 | 0.042 | B 59% |

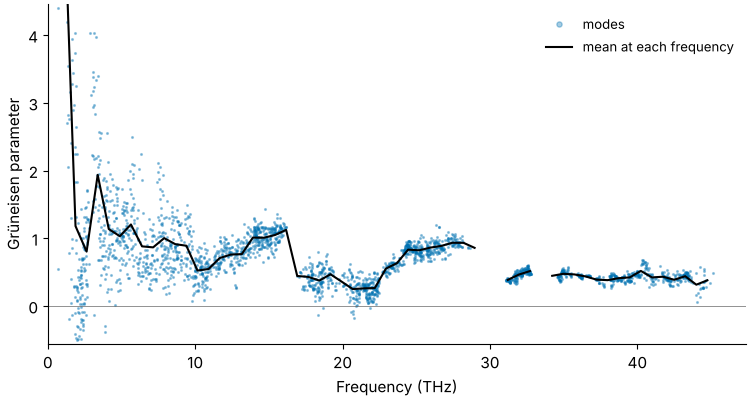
The volume Grüneisen parameters of 2,500 modes of F3 picked at random from the mesh, of which 28 lie outside the plot. A positive one softens as the crystal swells. Modes with a negative one hold 2.3% of the heat capacity at 300 K.

#### Expansion to first order

Warming at a fixed cell builds up a thermal pressure, positive in compression, whose slope with temperature is Σ c·γᵢ/V over the modes, where c is a mode's heat capacity. Letting the cell yield turns that into α = S·Σ c·γ/V. At 300 K, Cv = 1.5913 k per atom and V = 9.369 Å³ per atom, so Cv/V = 2.3450 MPa/K.

| Direction | γ, weighted by heat capacity | Thermal pressure's slope (MPa/K) | α (10⁻⁶/K) |
| --- | --- | --- | --- |
| xx | 1.136 | 2.665 | 9.07 |
| yy | 0.928 | 2.176 | 10.85 |
| zz | 1.047 | 2.455 | 4.83 |
| yz | 1.019 | 2.389 | 22.78 |
| xz | 0.060 | 0.141 | −2.98 |
| xy | −0.323 | −0.758 | −17.34 |

The first three add up to a volume coefficient of 24.8×10⁻⁶/K, and the shears are engineering strains. The tensor's principal values are −5.4, 6.2, 23.9×10⁻⁶/K. Zero-point motion alone swells the static cell by 1.08% in volume. The heat capacity at constant pressure adds T·V·α·C·α, which is 0.0258 k per atom at 300 K.

| T (K) | γ = αBV/Cv | α along a (10⁻⁶/K) | along b | along c | α volume | Volume over the static one (%) | Cp (J/(K mol of atoms)) |
| --- | --- | --- | --- | --- | --- | --- | --- |
| 30 | 3.946 | −0.94 | −0.01 | 8.36 | 5.97 | 1.090 | 0.900 |
| 40 | 3.123 | 0.01 | 0.28 | 8.95 | 7.45 | 1.097 | 1.421 |
| 50 | 2.686 | 0.93 | 0.56 | 9.30 | 8.77 | 1.105 | 1.945 |
| 75 | 2.119 | 2.82 | 1.19 | 9.88 | 11.55 | 1.130 | 3.249 |
| 100 | 1.817 | 4.23 | 1.73 | 10.35 | 13.85 | 1.162 | 4.544 |
| 125 | 1.623 | 5.34 | 2.23 | 10.79 | 15.83 | 1.199 | 5.819 |
| 150 | 1.486 | 6.22 | 2.69 | 11.23 | 17.57 | 1.241 | 7.063 |
| 200 | 1.301 | 7.53 | 3.54 | 12.06 | 20.49 | 1.337 | 9.420 |
| 250 | 1.184 | 8.43 | 4.28 | 12.83 | 22.84 | 1.445 | 11.556 |
| 300 | 1.105 | 9.08 | 4.93 | 13.50 | 24.75 | 1.564 | 13.445 |
| 350 | 1.049 | 9.56 | 5.48 | 14.07 | 26.32 | 1.692 | 15.088 |
| 400 | 1.008 | 9.94 | 5.94 | 14.55 | 27.61 | 1.827 | 16.500 |
| 450 | 0.977 | 10.23 | 6.32 | 14.96 | 28.67 | 1.968 | 17.706 |
| 500 | 0.953 | 10.47 | 6.64 | 15.30 | 29.54 | 2.114 | 18.733 |
| 600 | 0.920 | 10.81 | 7.14 | 15.82 | 30.88 | 2.416 | 20.358 |
| 700 | 0.899 | 11.05 | 7.49 | 16.19 | 31.81 | 2.730 | 21.558 |
| 800 | 0.884 | 11.21 | 7.74 | 16.46 | 32.48 | 3.051 | 22.465 |
| 900 | 0.874 | 11.33 | 7.93 | 16.65 | 32.98 | 3.379 | 23.169 |
| 1000 | 0.866 | 11.42 | 8.07 | 16.80 | 33.35 | 3.711 | 23.731 |

Under 30 K the mesh is too coarse for the few modes that count.

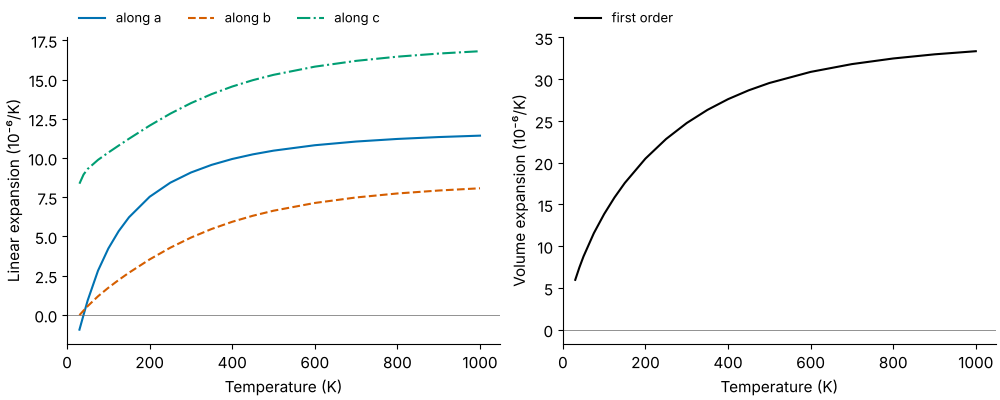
The coefficients of thermal expansion of F3, along the conventional cell's axes to first order (left) and of its volume (right).

#### The quasi-harmonic approximation over volume

At each of these volumes the cell's shape and the atoms were relaxed in the static potential, and the phonons were calculated again. Energies are in meV per atom, the static one being measured from the static minimum.

| Change (%) | Volume (Å³/atom) | Static energy | Static pressure (GPa) | Lowest mode (THz) | Mean (THz) | Phonons' free energy at 0 K | 300 K | 600 K | 900 K | In the fit |
| --- | --- | --- | --- | --- | --- | --- | --- | --- | --- | --- |
| −3.5 | 9.041 | 3.88 | 3.860 | 0.31 | 19.673 | 122.04 | 105.17 | 49.16 | −37.71 | yes |
| −2.0 | 9.182 | 1.25 | 2.155 | 0.31 | 19.520 | 121.09 | 103.92 | 47.29 | −40.29 | yes |
| −1.0 | 9.275 | 0.31 | 1.062 | 0.21i | 19.416 | 120.45 | 103.08 | 46.04 | −42.00 | yes |
| 0.0 | 9.369 | 0.00 | 0.001 | 0.39i | 19.311 | 119.80 | 102.21 | 44.76 | −43.76 | yes |
| 1.0 | 9.463 | 0.30 | −1.031 | 0.55i | 19.202 | 119.12 | 101.25 | 43.29 | −45.80 | yes |
| 2.0 | 9.556 | 1.20 | −2.043 | 0.69i | 19.092 | 118.44 | 100.34 | 42.03 | −47.43 | no |
| 3.5 | 9.697 | 3.65 | −3.554 | 1.18i | 18.915 | 117.38 | 100.11 | 43.03 | −45.03 | no |
| 5.0 | 9.838 | 7.47 | −5.153 | 0.49i | 18.759 | 116.37 | 97.71 | 38.08 | −52.96 | no |
| 7.0 | 10.025 | 14.71 | −7.214 | 0.33 | 18.535 | 114.98 | 96.46 | 36.52 | −55.02 | no |
| 9.5 | 10.259 | 27.07 | −9.666 | 0.33 | 18.244 | 113.17 | 94.42 | 33.67 | −58.85 | no |

Modes that are imaginary or under 0.1 THz are left out of the sums, and take their entropy with them. So the fit uses the longest run of volumes round the static one in which a real lowest mode keeps a third of its frequency, the share that is left out changes by under 0.05%, the cell relaxed, and the results lie on smooth curves.

Fewer than five volumes remain, or the least free energy lies outside them even at 0 K, so this route gives no value.

#### Error bars

The first-order calculation was repeated with a supercell of 1800 atoms, a mesh of 6×6×6 and strains of ±1.0%. Its lowest mode is 0.35i THz. At 300 K the two runs give the following.

| Run | α along a (10⁻⁶/K) | along b | along c | α volume | γ = αBV/Cv | Static B (GPa) | Cp (J/(K mol of atoms)) | Entropy (J/(K mol of atoms)) |
| --- | --- | --- | --- | --- | --- | --- | --- | --- |
| Main | 9.08 | 4.93 | 13.50 | 24.75 | 1.10 | 104.65 | 13.45 | 12.42 |
| Repeated | 11.48 | 4.05 | 13.59 | 26.67 | 1.19 | 104.63 | 13.45 | 12.43 |

| Value | Source | Arithmetic | Change |
| --- | --- | --- | --- |
| Volume expansion, first order (10⁻⁶/K) | supercell, mesh and strain | 26.67 − 24.75 | 1.92 |
| Grüneisen parameter, αBV/Cv | supercell, mesh and strain | 1.19 − 1.10 | 0.09 |
| Cp (J/(K mol of atoms)) | supercell, mesh and strain | 13.45 − 13.45 | 0.00 |
| Cp (J/(K mol of atoms)) | the expansion's bar | 2 × 1.92/35.46 × 0.21, which is Cp − Cv; 35.46 is the sum of the principal expansions without their signs | 0.02 |
| Vibrational entropy (J/(K mol of atoms)) | supercell, mesh and strain | 12.43 − 12.42 | 0.01 |
| Static bulk modulus (GPa) | supercell, mesh and strain | 104.63 − 104.65 | −0.02 |

A value's bar is the root of the sum of the squares of its changes, and at least one in the last place that is printed.

### The polymorph's values

| At 300 K | Value | Error bar | The bar covers |
| --- | --- | --- | --- |
| Volume expansion, first order (10⁻⁶/K) | 24.8 | ±1.9 | supercell, mesh and strain |
| Grüneisen parameter, αBV/Cv | 1.10 | ±0.09 | supercell, mesh and strain |
| Cp (J/(K mol of atoms)) | 13.45 | ±0.02 | supercell, mesh and strain; the expansion's bar |
| Vibrational entropy (J/(K mol of atoms)) | 12.42 | ±0.01 | supercell, mesh and strain |
| Static bulk modulus (GPa) | 104.7 | ±0.1 | supercell, mesh and strain |
| Cp (J/(g K)) | 0.543 | ±0.001 | supercell, mesh and strain; the expansion's bar |
| Debye temperature of the hot limit, from the mean square frequency (K) | 1411 | not calculated | nothing |

The linear expansion of F3 at 300 K, to first order and in 10⁻⁶/K, is:

| Run | Along a | Along b | Along c | Least principal value | Middle | Greatest |
| --- | --- | --- | --- | --- | --- | --- |
| Main | 9.1 | 4.9 | 13.5 | −5.4 | 6.2 | 23.9 |
| Repeated with other settings | 11.5 | 4.1 | 13.6 | −4.4 | 9.3 | 21.8 |

As a test, six supercells were drawn from the harmonic phonons' own distribution of displacements, with zero-point motion. This is the rms force that the harmonic constants miss in them, as a share of the whole, at the first of 100, 300 and 600 K where it passes 40%. The test's supercell is smaller than the phonons', and has harmonic constants of its own. A large share need not shift an element's mean frequency much.

| T (K) | All atoms of F3 | B | O | Mg | Hg |
| --- | --- | --- | --- | --- | --- |
| 600 | 39% | 32% | 43% | 48% | 47% |

No bar covers anharmonicity beyond the quasi-harmonic level or the functional's error. For F3 the route over volume gave too little to compare with, so the expansion's bar lacks the two theories' difference, which may be its largest part. With the force constants interpolated between the supercell's own wave vectors, F3 has imaginary modes down to 0.43i THz, which are left out of any sum that meets them. At q = (0, 0, 1/2) in the conventional cell's reciprocal axes, interpolation gives 0.43i THz, and a supercell that holds that wave vector gives 0.36i THz. So the structure may distort when cold, and values that hang on the lowest modes are unsure. For Mg in F3 48% of the rms force isn't harmonic at 600 K, so that element's motion is rough from there. No separate long-range electric term is added to the phonons, so the splitting of longitudinal from transverse optical modes is missing at Γ and rough near it. Values above room temperature assume that the phase survives.

## Thermal conductivity of the lattice of polymorph F3

The phonons here are calculated in the learned interatomic potential that was used for the structure search.

Phonons carry heat in two ways. Each mode travels as a particle until it is scattered, which gives κ = Σ c·v·v·τ/V from its heat capacity c, group velocity v and lifetime τ. Where branches lie closer together than their widths, heat also passes between them like a wave. That second part, the coherence, comes from the terms of the Green–Kubo formula that join two different branches at one wave vector, each weighted by a Lorentzian of their difference in frequency with the sum of their widths. It is negligible in simple crystals, but its share grows with temperature, and it can dominate in large or soft cells. Both need the modes' widths, and so the cubic part of the energy.

Polymorph F3's values are those of ordering F3-1 (P1, 36 atoms) alone. It stands for 100% of the weight at 300 K, which is its own and that of any other orderings that weren't calculated and are assigned to it. It is periodic, so disorder among the sites isn't included.

### Polymorph F3

The structure (36 atoms in the primitive cell) is at rest in the potential, and its harmonic constants come from a supercell of 3492 atoms.

#### How anharmonic it is

Six supercells were drawn at each temperature from the harmonic phonons' own distribution of displacements, with zero-point motion and without modes under 0.3 THz. The measure is the rms of the force that the harmonic constants miss, over the rms of the whole force. The test's supercell is smaller than the phonons', and has harmonic constants of its own. Perturbation theory is taken here to be rough where that passes 0.4.

| T (K) | All atoms | B | O | Mg | Hg |
| --- | --- | --- | --- | --- | --- |
| 100 | 0.211 | 0.211 | 0.211 | 0.206 | 0.203 |
| 300 | 0.268 | 0.247 | 0.284 | 0.295 | 0.264 |
| 600 | 0.390 | 0.320 | 0.432 | 0.478 | 0.469 |

#### Third-order force constants

Each atom of the primitive cell was moved by ±0.03 Å along each axis, together with each atom within 4.49 Å of it, in a supercell of 180 atoms. That took 56,232 supercells. From the force F on a third atom, Φ = −[F(+,+) − F(+,−) − F(−,+) + F(−,−)]/(4h²), where h is the step. The constants were kept for the 31,656 ordered sets of three atoms, the first in the primitive cell, that all lie within that range of one another. They should not depend on the order of the three, and averaging over the orders changed them by 0.28%. They should also sum to zero over any one atom, since moving the whole crystal costs nothing. The cut-off breaks that rule slightly, and restoring it changed them by 0.70%.

#### Widths

A mode decays into two others, or merges with one, at a rate given by the golden rule, and its width is that rate over 2π. The sum runs over a mesh of 150 wave vectors, of which 76 are distinct, with tetrahedra for the conservation of energy. Natural isotopes add a width that doesn't depend on temperature. Widths here are full widths in THz, and a lifetime is τ = 1/(2π × width). These are the optical modes at Γ. The rule fails for a mode that is wider than its frequency, and overstates the isotopes' width in a flat branch. No separate long-range electric term is added to the phonons, so the splitting of longitudinal from transverse optical modes is missing at Γ and rough near it.

| Mode | THz | Width at 100 K | 300 K | 600 K | From isotopes | Lifetime at 300 K (ps) |
| --- | --- | --- | --- | --- | --- | --- |
| 4 | 1.14 | overdamped | overdamped | overdamped | 0.0000 | overdamped |
| 5 | 1.90 | overdamped | overdamped | overdamped | 0.0001 | overdamped |
| 6 | 2.14 | 0.1096 | 0.3361 | 0.6758 | 0.0003 | 0.473 |
| 7 | 2.42 | 0.0668 | 0.2182 | 0.4437 | 0.0002 | 0.729 |
| 8 | 2.57 | 0.2171 | 0.6637 | 1.3333 | 0.0003 | 0.240 |
| 9 | 2.77 | 0.6774 | 2.0410 | overdamped | 0.0001 | 0.0780 |
| 10 | 3.41 | 0.1497 | 0.4734 | 0.9598 | 0.0000 | 0.336 |
| 11 | 3.60 | 0.0623 | 0.2129 | 0.4382 | 0.0001 | 0.747 |
| 12 | 3.76 | 0.0931 | 0.3157 | 0.6492 | 0.0001 | 0.504 |
| 13 | 4.10 | 0.2082 | 0.6371 | 1.2853 | 0.0001 | 0.250 |
| 14 | 4.20 | 0.1302 | 0.4268 | 0.8720 | 0.0002 | 0.373 |
| 15 | 4.61 | 0.1129 | 0.3563 | 0.7254 | 0.0002 | 0.446 |
| 16 | 4.71 | 0.1001 | 0.3206 | 0.6554 | 0.0002 | 0.496 |
| 17 | 5.28 | 0.0979 | 0.3217 | 0.6607 | 0.0002 | 0.494 |
| 18 | 5.65 | 0.1233 | 0.4006 | 0.8206 | 0.0004 | 0.397 |
| 19 | 6.26 | 0.1491 | 0.4668 | 0.9502 | 0.0004 | 0.341 |
| 20 | 7.75 | 0.5821 | 1.8419 | 3.7327 | 0.0324 | 0.0849 |
| 21 | 8.01 | 0.0871 | 0.2840 | 0.5918 | 0.0005 | 0.559 |
| 22 | 8.31 | 0.0607 | 0.1994 | 0.4173 | 0.0021 | 0.790 |
| 23 | 8.35 | 0.0997 | 0.3075 | 0.6326 | 0.0019 | 0.514 |
| 24 | 8.49 | 0.0922 | 0.2867 | 0.5889 | 0.0051 | 0.545 |
| 25 | 8.71 | 0.2221 | 0.6813 | 1.3829 | 0.0311 | 0.223 |
| 26 | 9.10 | 0.0751 | 0.2531 | 0.5306 | 0.0164 | 0.591 |
| 27 | 9.80 | 0.1063 | 0.3238 | 0.6641 | 0.0009 | 0.490 |
| 28 | 9.93 | 0.1016 | 0.3154 | 0.6512 | 0.0010 | 0.503 |
| 29 | 10.09 | 0.1074 | 0.3391 | 0.6981 | 0.0014 | 0.467 |
| 30 | 10.27 | 0.1701 | 0.5244 | 1.0732 | 0.0012 | 0.303 |
| 31 | 10.41 | 0.0964 | 0.3023 | 0.6264 | 0.0005 | 0.525 |
| 32 | 10.48 | 0.1355 | 0.4322 | 0.8968 | 0.0020 | 0.367 |
| 33 | 10.98 | 0.0982 | 0.3069 | 0.6377 | 0.0016 | 0.516 |
| 34 | 11.05 | 0.1287 | 0.3849 | 0.7913 | 0.0013 | 0.412 |
| 35 | 11.26 | 0.0976 | 0.3062 | 0.6392 | 0.0005 | 0.519 |
| 36 | 11.64 | 0.1361 | 0.4089 | 0.8560 | 0.0010 | 0.388 |
| 37 | 12.17 | 0.1980 | 0.5822 | 1.1914 | 0.0017 | 0.273 |
| 38 | 12.42 | 0.1883 | 0.5273 | 1.0839 | 0.0023 | 0.301 |
| 39 | 12.71 | 0.2361 | 0.7048 | 1.4486 | 0.0011 | 0.225 |
| 40 | 12.88 | 0.2499 | 0.7305 | 1.4808 | 0.0026 | 0.217 |
| 41 | 13.13 | 0.2102 | 0.6163 | 1.2587 | 0.0026 | 0.257 |
| 42 | 13.18 | 0.2325 | 0.6254 | 1.2649 | 0.0041 | 0.253 |
| 43 | 13.70 | 0.1577 | 0.4293 | 0.8717 | 0.0026 | 0.369 |
| 44 | 13.99 | 0.1749 | 0.4692 | 0.9547 | 0.0041 | 0.336 |
| 45 | 14.15 | 0.1716 | 0.4525 | 0.9213 | 0.0045 | 0.348 |
| 46 | 14.29 | 0.1559 | 0.4469 | 0.9121 | 0.0046 | 0.353 |
| 47 | 14.45 | 0.1681 | 0.4478 | 0.9107 | 0.0035 | 0.353 |
| 48 | 14.57 | 0.2712 | 0.7679 | 1.5484 | 0.0030 | 0.206 |
| 49 | 14.84 | 0.1118 | 0.2904 | 0.5947 | 0.0029 | 0.543 |
| 50 | 15.38 | 0.1448 | 0.3820 | 0.7790 | 0.0058 | 0.410 |
| 51 | 15.80 | 0.1858 | 0.4564 | 0.9228 | 0.0241 | 0.331 |
| 52 | 17.49 | 0.1674 | 0.4346 | 0.8978 | 0.0033 | 0.363 |
| 53 | 17.85 | 0.1195 | 0.3242 | 0.6735 | 0.0099 | 0.476 |
| 54 | 18.15 | 0.1715 | 0.4569 | 0.9270 | 0.0155 | 0.337 |
| 55 | 18.43 | 0.1188 | 0.2926 | 0.5879 | 0.0108 | 0.525 |
| 56 | 18.54 | 0.1825 | 0.4743 | 0.9608 | 0.0220 | 0.321 |
| 57 | 18.66 | 0.0605 | 0.1636 | 0.3382 | 0.0799 | 0.653 |
| 58 | 18.83 | 0.1360 | 0.3675 | 0.7494 | 0.0061 | 0.426 |
| 59 | 20.78 | 0.1641 | 0.4482 | 0.9039 | 0.0586 | 0.314 |
| 60 | 20.91 | 0.1049 | 0.2767 | 0.5611 | 0.1118 | 0.410 |
| 61 | 21.20 | 0.1168 | 0.3040 | 0.6111 | 0.0561 | 0.442 |
| 62 | 21.34 | 0.1156 | 0.2970 | 0.5992 | 0.0684 | 0.436 |
| 63 | 21.72 | 0.0904 | 0.2218 | 0.4464 | 0.1103 | 0.479 |
| 64 | 21.84 | 0.1273 | 0.3237 | 0.6468 | 0.0454 | 0.431 |
| 65 | 21.92 | 0.1102 | 0.2645 | 0.5334 | 0.0323 | 0.536 |
| 66 | 22.05 | 0.1128 | 0.2878 | 0.5837 | 0.1284 | 0.382 |
| 67 | 22.12 | 0.1355 | 0.3551 | 0.7129 | 0.0318 | 0.411 |
| 68 | 22.40 | 0.1134 | 0.2669 | 0.5403 | 0.0468 | 0.507 |
| 69 | 22.48 | 0.1579 | 0.3815 | 0.7563 | 0.0258 | 0.391 |
| 70 | 22.74 | 0.2142 | 0.5056 | 0.9891 | 0.0088 | 0.309 |
| 71 | 23.30 | 0.2546 | 0.6637 | 1.3390 | 0.0416 | 0.226 |
| 72 | 23.68 | 0.2146 | 0.5527 | 1.1118 | 0.0292 | 0.273 |
| 73 | 23.76 | 0.2390 | 0.6483 | 1.3174 | 0.0384 | 0.232 |
| 74 | 24.15 | 0.1854 | 0.4684 | 0.9439 | 0.0445 | 0.310 |
| 75 | 24.28 | 0.2587 | 0.6668 | 1.3362 | 0.0508 | 0.222 |
| 76 | 24.33 | 0.2074 | 0.5227 | 1.0455 | 0.1430 | 0.239 |
| 77 | 24.96 | 0.3335 | 0.8716 | 1.7440 | 0.1501 | 0.156 |
| 78 | 25.33 | 0.2957 | 0.7463 | 1.4831 | 0.0979 | 0.189 |
| 79 | 25.40 | 0.3883 | 1.0810 | 2.1901 | 0.0727 | 0.138 |
| 80 | 25.52 | 0.2690 | 0.6569 | 1.3054 | 0.1237 | 0.204 |
| 81 | 25.79 | 0.2559 | 0.6198 | 1.2320 | 0.0865 | 0.225 |
| 82 | 26.42 | 0.2916 | 0.6904 | 1.3649 | 0.1251 | 0.195 |
| 83 | 27.69 | 0.2681 | 0.5747 | 1.1225 | 0.1678 | 0.214 |
| 84 | 28.05 | 0.2779 | 0.5356 | 1.0194 | 0.1806 | 0.222 |
| 85 | 31.09 | 0.2167 | 0.3261 | 0.5774 | 0.0000 | 0.488 |
| 86 | 31.70 | 0.2402 | 0.3940 | 0.7098 | 0.0521 | 0.357 |
| 87 | 32.20 | 0.2679 | 0.4845 | 0.8888 | 0.1064 | 0.269 |
| 88 | 32.34 | 0.3526 | 0.6420 | 1.1706 | 0.0793 | 0.221 |
| 89 | 32.45 | 0.3021 | 0.5652 | 1.0460 | 0.1283 | 0.230 |
| 90 | 32.63 | 0.2784 | 0.5162 | 0.9517 | 0.1406 | 0.242 |
| 91 | 34.57 | 0.3080 | 0.5505 | 0.9862 | 0.6313 | 0.135 |
| 92 | 34.83 | 0.3067 | 0.5229 | 0.9201 | 0.0629 | 0.272 |
| 93 | 35.65 | 0.2621 | 0.4341 | 0.7631 | 0.0000 | 0.367 |
| 94 | 35.95 | 0.3050 | 0.5432 | 0.9748 | 0.1214 | 0.239 |
| 95 | 36.66 | 0.2494 | 0.4840 | 0.9012 | 0.3634 | 0.188 |
| 96 | 37.66 | 0.3118 | 0.6938 | 1.3189 | 0.8390 | 0.104 |
| 97 | 38.20 | 0.2744 | 0.5560 | 1.0341 | 1.4327 | 0.0800 |
| 98 | 38.38 | 0.2546 | 0.4988 | 0.9200 | 0.2335 | 0.217 |
| 99 | 38.55 | 0.3057 | 0.6919 | 1.3204 | 0.4801 | 0.136 |
| 100 | 39.40 | 0.2811 | 0.5197 | 0.9357 | 0.0507 | 0.279 |
| 101 | 39.71 | 0.3550 | 0.7669 | 1.4376 | 0.2921 | 0.150 |
| 102 | 40.32 | 0.2812 | 0.5607 | 1.0270 | 0.2582 | 0.194 |
| 103 | 40.69 | 0.3420 | 0.7020 | 1.2903 | 0.1683 | 0.183 |
| 104 | 41.27 | 0.2949 | 0.5852 | 1.0646 | 0.0000 | 0.272 |
| 105 | 41.90 | 0.4229 | 0.7379 | 1.2876 | 0.5392 | 0.125 |
| 106 | 41.94 | 0.3329 | 0.5811 | 1.0147 | 0.5067 | 0.146 |
| 107 | 43.06 | 0.4995 | 0.9312 | 1.6572 | 0.3474 | 0.124 |
| 108 | 43.65 | 0.4840 | 0.9034 | 1.6056 | 0.0288 | 0.171 |

Over the whole mesh at 300 K, with the branches numbered by frequency and the means weighted by heat capacity:

| Branch | Mean THz | Heat capacity (kJ/(m³ K)) | Mean speed (km/s) | Mean width (THz) | Particle conductivity (mW/(m K)) |
| --- | --- | --- | --- | --- | --- |
| 1 | 1.00 | 39.5 | 1.520 | overdamped | 3.7 |
| 2 | 1.59 | 40.4 | 1.021 | overdamped | 6.9 |
| 3 | 1.86 | 40.4 | 1.175 | 1.0946 | 7.1 |
| 4 | 2.07 | 40.6 | 0.947 | 0.8385 | 4.0 |
| 5 | 2.30 | 40.5 | 0.666 | 0.6807 | 3.6 |
| 6 | 2.47 | 40.4 | 0.731 | 0.7391 | 2.8 |
| 7 | 2.66 | 40.3 | 0.580 | 0.9978 | 1.5 |
| 8 | 3.08 | 40.1 | 1.057 | 1.4272 | 3.6 |
| 9 | 3.53 | 39.9 | 1.386 | 0.9367 | 7.4 |
| 10 | 3.86 | 39.7 | 1.461 | 0.5270 | 12.9 |
| 11 | 4.16 | 39.5 | 1.327 | 0.3450 | 15.4 |
| 12 | 4.44 | 39.3 | 1.414 | 0.3860 | 15.8 |
| 13 | 4.70 | 39.1 | 1.428 | 0.3524 | 16.4 |
| 14 | 4.93 | 38.9 | 1.499 | 0.3236 | 21.1 |
| 15 | 5.23 | 38.6 | 1.502 | 0.3114 | 19.3 |
| 16 | 5.49 | 38.4 | 1.536 | 0.3140 | 20.8 |
| 17 | 5.75 | 38.2 | 1.541 | 0.3119 | 21.5 |
| 18 | 6.13 | 37.8 | 1.749 | 0.3008 | 30.8 |
| 19 | 6.44 | 37.5 | 1.536 | 0.3565 | 16.1 |
| 20 | 6.97 | 36.9 | 1.860 | 0.4668 | 26.0 |
| 21 | 7.24 | 36.6 | 2.032 | 0.5177 | 26.2 |
| 22 | 7.57 | 36.3 | 1.871 | 0.7454 | 20.7 |
| 23 | 7.81 | 36.0 | 1.733 | 0.7492 | 16.9 |
| 24 | 8.06 | 35.7 | 1.552 | 0.6931 | 11.4 |
| 25 | 8.40 | 35.3 | 1.492 | 0.4938 | 13.5 |
| 26 | 8.68 | 34.9 | 1.532 | 0.4874 | 12.7 |
| 27 | 9.02 | 34.5 | 1.590 | 0.3798 | 17.3 |
| 28 | 9.28 | 34.2 | 1.636 | 0.3833 | 17.1 |
| 29 | 9.60 | 33.8 | 1.269 | 0.3731 | 10.9 |
| 30 | 9.94 | 33.3 | 0.930 | 0.3589 | 5.9 |
| 31 | 10.23 | 32.9 | 0.853 | 0.3292 | 5.3 |
| 32 | 10.51 | 32.5 | 0.888 | 0.3614 | 5.0 |
| 33 | 10.76 | 32.2 | 0.687 | 0.4505 | 2.4 |
| 34 | 11.02 | 31.8 | 0.809 | 0.4511 | 3.0 |
| 35 | 11.37 | 31.3 | 0.971 | 0.4760 | 4.8 |
| 36 | 11.70 | 30.8 | 1.243 | 0.5182 | 6.0 |
| 37 | 12.03 | 30.3 | 1.184 | 0.5353 | 5.2 |
| 38 | 12.47 | 29.7 | 1.152 | 0.5534 | 5.0 |
| 39 | 12.83 | 29.2 | 0.969 | 0.7100 | 3.3 |
| 40 | 13.10 | 28.7 | 0.990 | 0.6357 | 3.3 |
| 41 | 13.42 | 28.3 | 1.439 | 0.6969 | 5.4 |
| 42 | 13.74 | 27.8 | 1.080 | 0.5863 | 4.4 |
| 43 | 14.02 | 27.4 | 0.581 | 0.5607 | 1.2 |
| 44 | 14.23 | 27.0 | 0.685 | 0.5282 | 1.6 |
| 45 | 14.44 | 26.7 | 0.933 | 0.5585 | 3.0 |
| 46 | 14.69 | 26.3 | 0.857 | 0.4529 | 4.4 |
| 47 | 14.98 | 25.9 | 1.018 | 0.4805 | 4.4 |
| 48 | 15.17 | 25.6 | 0.877 | 0.4452 | 4.7 |
| 49 | 15.35 | 25.3 | 1.053 | 0.4136 | 7.3 |
| 50 | 15.58 | 25.0 | 0.714 | 0.4172 | 2.4 |
| 51 | 15.90 | 24.5 | 0.701 | 0.4351 | 2.2 |
| 52 | 17.32 | 22.4 | 1.544 | 0.3239 | 13.1 |
| 53 | 17.76 | 21.7 | 1.290 | 0.2928 | 9.5 |
| 54 | 18.01 | 21.4 | 1.021 | 0.3116 | 5.1 |
| 55 | 18.22 | 21.1 | 1.123 | 0.3506 | 5.0 |
| 56 | 18.52 | 20.6 | 0.864 | 0.3074 | 3.5 |
| 57 | 18.74 | 20.3 | 1.282 | 0.3512 | 6.8 |
| 58 | 19.12 | 19.8 | 1.345 | 0.3967 | 6.3 |
| 59 | 20.04 | 18.5 | 1.986 | 0.3909 | 12.9 |
| 60 | 20.30 | 18.2 | 1.988 | 0.3586 | 13.4 |
| 61 | 20.67 | 17.7 | 1.553 | 0.3167 | 9.3 |
| 62 | 20.98 | 17.3 | 1.027 | 0.3772 | 3.2 |
| 63 | 21.21 | 17.0 | 1.040 | 0.4045 | 2.9 |
| 64 | 21.48 | 16.6 | 0.910 | 0.4001 | 2.4 |
| 65 | 21.66 | 16.4 | 0.757 | 0.4500 | 1.5 |
| 66 | 21.85 | 16.1 | 0.666 | 0.4341 | 1.2 |
| 67 | 22.02 | 15.9 | 0.703 | 0.4314 | 1.5 |
| 68 | 22.22 | 15.7 | 0.609 | 0.4460 | 0.9 |
| 69 | 22.39 | 15.5 | 0.532 | 0.4918 | 0.6 |
| 70 | 22.98 | 14.7 | 1.074 | 0.5921 | 1.8 |
| 71 | 23.38 | 14.3 | 1.105 | 0.6153 | 1.9 |
| 72 | 23.73 | 13.9 | 1.306 | 0.6669 | 2.3 |
| 73 | 24.30 | 13.2 | 0.657 | 0.9036 | 0.4 |
| 74 | 24.52 | 13.0 | 0.773 | 0.9412 | 0.6 |
| 75 | 24.85 | 12.6 | 1.069 | 0.9546 | 1.0 |
| 76 | 25.14 | 12.3 | 1.129 | 0.8614 | 1.4 |
| 77 | 25.46 | 12.0 | 0.918 | 0.9662 | 0.7 |
| 78 | 25.74 | 11.7 | 0.965 | 0.9123 | 0.8 |
| 79 | 26.13 | 11.3 | 1.451 | 0.7533 | 2.0 |
| 80 | 26.36 | 11.0 | 1.534 | 0.8310 | 2.0 |
| 81 | 26.66 | 10.8 | 1.300 | 0.7502 | 1.6 |
| 82 | 27.16 | 10.3 | 1.299 | 0.7284 | 2.0 |
| 83 | 27.57 | 9.9 | 0.790 | 0.7248 | 0.6 |
| 84 | 27.95 | 9.6 | 1.023 | 0.7076 | 1.4 |
| 85 | 31.30 | 7.0 | 0.601 | 0.4302 | 0.4 |
| 86 | 31.71 | 6.7 | 0.480 | 0.5270 | 0.2 |
| 87 | 32.00 | 6.5 | 0.512 | 0.6041 | 0.2 |
| 88 | 32.22 | 6.4 | 0.540 | 0.6321 | 0.2 |
| 89 | 32.49 | 6.2 | 0.468 | 0.7061 | 0.1 |
| 90 | 32.65 | 6.1 | 0.385 | 0.6709 | 0.1 |
| 91 | 34.69 | 4.9 | 0.372 | 1.5453 | 0.0 |
| 92 | 34.97 | 4.8 | 0.519 | 1.4161 | 0.1 |
| 93 | 35.39 | 4.6 | 0.699 | 1.0579 | 0.1 |
| 94 | 36.12 | 4.3 | 0.526 | 0.9116 | 0.1 |
| 95 | 36.69 | 4.0 | 0.423 | 0.9660 | 0.0 |
| 96 | 37.45 | 3.7 | 0.793 | 0.9344 | 0.2 |
| 97 | 38.22 | 3.4 | 0.722 | 1.3612 | 0.1 |
| 98 | 38.58 | 3.3 | 0.807 | 1.0624 | 0.1 |
| 99 | 39.08 | 3.1 | 1.111 | 1.1430 | 0.3 |
| 100 | 39.53 | 2.9 | 0.741 | 1.2219 | 0.1 |
| 101 | 39.96 | 2.8 | 0.794 | 1.1379 | 0.1 |
| 102 | 40.41 | 2.7 | 0.884 | 1.2045 | 0.1 |
| 103 | 40.91 | 2.5 | 1.312 | 1.0024 | 0.3 |
| 104 | 41.81 | 2.3 | 1.243 | 0.9879 | 0.3 |
| 105 | 42.30 | 2.2 | 1.251 | 0.9692 | 0.3 |
| 106 | 43.02 | 2.0 | 1.563 | 1.0034 | 0.7 |
| 107 | 43.39 | 1.9 | 0.786 | 1.1489 | 0.1 |
| 108 | 44.27 | 1.7 | 1.815 | 0.8720 | 0.5 |

The heat capacity comes to 2.34 MJ/(m³ K), and the last column to 0.618 W/(m K). The mean mode moves at 1.18 km/s. Weighted by the particle conductivity, the median speed is 2.16 km/s, the median lifetime 0.47 ps and the median mean free path 0.98 nm.

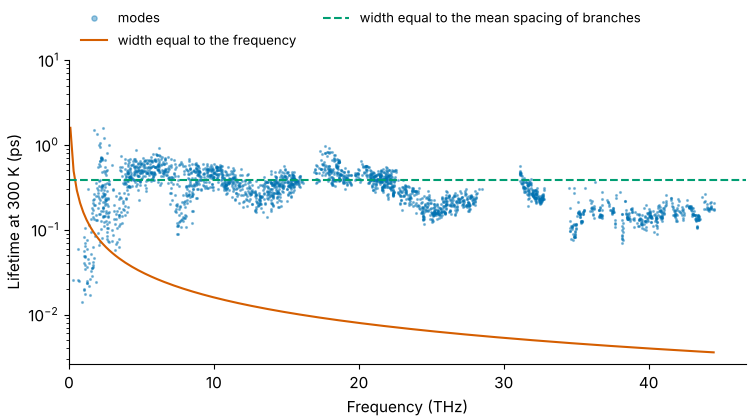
The lifetimes at 300 K of 2,500 modes of F3, picked at random from the mesh's distinct wave vectors. Modes below the dashed line overlap their neighbours, as do some above it where branches crowd. Below the solid line a mode would hardly oscillate, and 46 of those drawn lie there.

#### The conductivity

Conductivities are in W/(m K). x, y and z are the Cartesian axes in which the conventional cell's unit vectors are a = (1.000, 0.000, 0.000), b = (0.352, 0.936, 0.000), c = (0.180, 0.463, 0.868).

| T (K) | xx | yy | zz | yz | xz | xy | Mean as particles | Mean between branches | Mean in total | Width ÷ frequency, capped at 100%, mean by heat capacity |
| --- | --- | --- | --- | --- | --- | --- | --- | --- | --- | --- |
| 50 | 0.508 | 0.569 | 0.587 | −0.032 | −0.029 | 0.001 | 0.457 | 0.098 | 0.555 | 13.6% |
| 100 | 0.738 | 1.211 | 1.234 | −0.090 | −0.061 | 0.178 | 0.747 | 0.315 | 1.061 | 12.3% |
| 150 | 0.852 | 1.519 | 1.571 | −0.080 | −0.054 | 0.248 | 0.761 | 0.553 | 1.314 | 11.4% |
| 200 | 0.942 | 1.715 | 1.794 | −0.062 | −0.046 | 0.283 | 0.718 | 0.765 | 1.484 | 11.0% |
| 300 | 1.094 | 1.967 | 2.074 | −0.037 | −0.036 | 0.309 | 0.618 | 1.094 | 1.712 | 11.1% |
| 400 | 1.215 | 2.115 | 2.229 | −0.024 | −0.032 | 0.307 | 0.530 | 1.323 | 1.853 | 11.9% |
| 500 | 1.309 | 2.207 | 2.321 | −0.016 | −0.029 | 0.296 | 0.459 | 1.487 | 1.946 | 12.8% |
| 600 | 1.384 | 2.267 | 2.377 | −0.011 | −0.027 | 0.283 | 0.403 | 1.606 | 2.009 | 13.9% |
| 750 | 1.468 | 2.321 | 2.423 | −0.007 | −0.024 | 0.264 | 0.340 | 1.731 | 2.071 | 15.5% |
| 900 | 1.528 | 2.351 | 2.446 | −0.005 | −0.022 | 0.248 | 0.292 | 1.816 | 2.109 | 17.1% |

At 300 K the principal values are 0.995, 2.02 and 2.12, and the terms between branches give 64% of the mean. From 300 to 600 K the mean goes as T to the power 0.23, where particles with a classical heat capacity would give −1. The value at 50 K hangs on few modes, and is the least sure.

With the heat capacity C, the mean conductivity gives the diffusivity κ/C, which sets how fast a change of temperature spreads, and the effusivity √(κC), which sets how much heat a surface takes up.

| T (K) | κ (W/(m K)) | C (MJ/(m³ K)) | Diffusivity (mm²/s) | Effusivity (W √s/(m² K)) |
| --- | --- | --- | --- | --- |
| 100 | 1.06 | 0.796 | 1.33 | 920 |
| 300 | 1.71 | 2.34 | 0.730 | 2000 |
| 600 | 2.01 | 3.51 | 0.572 | 2660 |

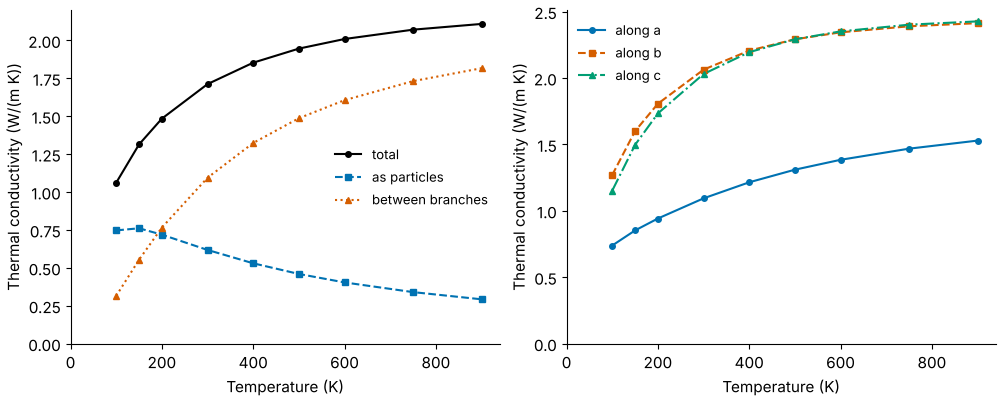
The lattice's thermal conductivity of F3, from the first run (on a mesh, with Lorentzian lines), as the mean over directions with its two parts (left), and in total along the conventional cell's axes (right).

#### Which phonons carry it

| Frequency (THz) | Particle conductivity at 300 K (mW/(m K)) |
| --- | --- |
| 0.00 to 2.25 | 22.7 |
| 2.25 to 4.50 | 67.9 |
| 4.50 to 6.75 | 144.2 |
| 6.75 to 8.99 | 129.5 |
| 8.99 to 11.24 | 60.9 |
| 11.24 to 13.49 | 31.5 |
| 13.49 to 15.74 | 34.1 |
| 15.74 to 17.99 | 25.8 |
| 17.99 to 20.24 | 43.3 |
| 20.24 to 22.49 | 32.4 |
| 22.49 to 24.74 | 7.6 |
| 24.74 to 26.98 | 9.5 |
| 26.98 to 29.23 | 3.7 |
| 29.23 to 31.48 | 0.4 |
| 31.48 to 33.73 | 0.8 |
| 33.73 to 35.98 | 0.2 |
| 35.98 to 38.23 | 0.3 |
| 38.23 to 40.48 | 0.7 |
| 40.48 to 42.72 | 1.3 |
| 42.72 to 44.97 | 0.9 |

| Mean free path up to (nm) | Share of the particle conductivity |
| --- | --- |
| 0.12 | 0.9% |
| 0.24 | 4.5% |
| 0.48 | 18.4% |
| 0.96 | 49.1% |
| 1.9 | 86.7% |
| 3.9 | 98.8% |

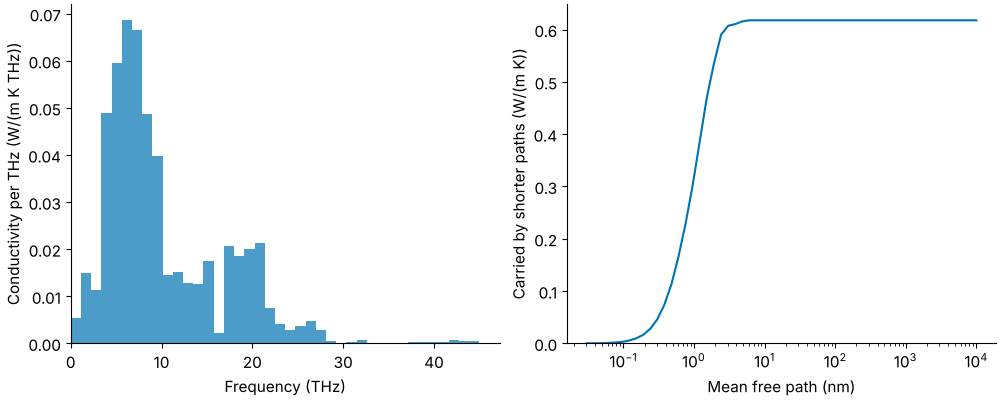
Which phonons of F3 carry the particle part of the conductivity at 300 K, by frequency (left) and accumulated over mean free path (right). Half of it comes from under 7.8 THz, and half from paths shorter than 0.98 nm.

Walls a distance L apart add a rate of about v/L to each mode. This is the mean conductivity with them, taking the terms between branches as unchanged, beside that of an isotopically pure crystal.

| T (K) | Large crystal | L = 10 nm | L = 30 nm | L = 100 nm | L = 1,000 nm | No isotopes |
| --- | --- | --- | --- | --- | --- | --- |
| 100 | 1.06 | 0.863 | 0.976 | 1.03 | 1.06 | 1.07 |
| 300 | 1.71 | 1.65 | 1.69 | 1.70 | 1.71 | 1.73 |
| 600 | 2.01 | 1.99 | 2.00 | 2.01 | 2.01 | 2.02 |

#### Convergence

At 300 K, as means over directions in W/(m K):

| Run | Wave vectors | Range of the constants (Å) | As particles | Between branches | Total |
| --- | --- | --- | --- | --- | --- |
| Main | 150 | 4.49 | 0.618 | 1.094 | 1.712 |
| Coarser mesh | 64 | 4.49 | 0.656 | 1.015 | 1.671 |
| Coarser mesh and shorter range | 64 | 3.68 | 0.621 | 1.013 | 1.634 |

The runs' differences give an error bar on the mean at 300 K. Where the finer mesh gives more, what a mesh misses is taken to go as its spacing.

| Source | Arithmetic | Change (W/(m K)) |
| --- | --- | --- |
| Mesh, carried on to an endless one | (1.712 − 1.671)/(∛(150/64) − 1) | 0.125 |
| Range of the constants | 1.634 − 1.671 | −0.037 |

The root of the sum of their squares is 0.130 W/(m K).

A finite mesh misses the longest sound waves, and relaxation times treat collisions that keep the crystal momentum as if they resisted the flow. Both tend to make the value too low, and leaving out four-phonon scattering and defects makes it too high.

### The polymorph's values

At 300 K the mean is 1.71 ± 0.13 W/(m K). That bar is the mean's alone, and covers the mesh and the range of the third-order constants, but those constants weren't tested against DFT for F3. It doesn't cover the harmonic supercell's size, four-phonon scattering, the shift of frequencies with temperature or defects, which may matter more.

At 300 K F3 conducts 1.09, 2.06 and 2.03 W/(m K) along its conventional axes a, b and c. Half of its particle part comes from mean free paths under 0.98 nm, and grains of 30 nm would bring the mean down to 1.69 W/(m K).

In F3 the modes' widths at 300 K average 11% of their frequencies, counting none as over 100%, and modes wider than their frequency hold 3.3% of the heat capacity. The theory takes the widths to be small, so the value is far rougher than its bar. With the force constants interpolated between the supercell's own wave vectors, F3 has imaginary modes down to 0.43i THz, which are left out of any sum that meets them. At q = (0, 0, 1/2) in the conventional cell's reciprocal axes, interpolation gives 0.43i THz, and a supercell that holds that wave vector gives 0.36i THz. So the structure may distort when cold, and values that hang on the lowest modes are unsure. For Mg in F3 48% of the rms force isn't harmonic at 600 K, so that element's motion is rough from there. No separate long-range electric term is added to the phonons, so the splitting of longitudinal from transverse optical modes is missing at Γ and rough near it. The values are for a perfect crystal, and assume that the phase survives at each temperature.

These values are the first run's, whose Lorentzian lines overstate the terms between branches. Those of the later run, with no mesh and with damped oscillators, replace them.

Further known sources of error: the Lorentzian lines, which overstate the terms between branches.

## Inelastic neutron scattering of polymorph F3

The phonons here are calculated in the learned interatomic potential that was used for the structure search.

A neutron that creates a phonon loses that phonon's energy, so the scattering at each momentum transfer Q maps the spectrum. For one mode of angular frequency ω and eigenvector e, the strength is |Σ b·exp(−Q·U·Q/2)·(Q·e)/√m|²·(n + 1)·ħ/(2ω). Σ runs over the primitive cell's N atoms, b is the natural element's coherent scattering length in pymatgen's table, U the atom's mean square displacement, m its mass and n the mode's occupation. The dynamical matrix is taken at Q with the atoms' positions in its phases, so e already holds the phase factor through which the atoms interfere. S(Q, E) is the sum of the strengths in an energy bin, averaged over the directions of Q, and divided by N and by the bin's width. Modes under 0.1 THz are left out.

Polymorph F3's values are those of ordering F3-1 (P1, 36 atoms) alone. It stands for 100% of the weight at 300 K, which is its own and that of any other orderings that weren't calculated and are assigned to it. It is periodic, so disorder among the sites isn't included.

### Polymorph F3

The phonons are the learned potential's, from a supercell of 3492 atoms. In each of 40 shells of Q, 0.25 1/Å thick, 100 vectors were drawn at random. The table gives S(Q, E) in thousandths of fm² per meV and atom, averaged over ranges of Q in 1/Å. Empty rows are skipped. Below the optical modes the scattering comes from few of the vectors, and is the least sure. Warming fills the low modes, but its thermal factor also weakens every one-phonon line, so the warm spectrum can lie under the cold one at high energies.

| Energy (meV) | 20 K, Q 0 to 2 | 20 K, Q 2 to 4 | 20 K, Q 4 to 6 | 20 K, Q 6 to 8 | 20 K, Q 8 to 10 | 300 K, Q 2 to 10 |
| --- | --- | --- | --- | --- | --- | --- |
| 0.0 to 2.6 | 0.5 | 12.5 | 32.4 | 64.4 | 93.5 | 261.8 |
| 2.6 to 5.2 | 2.2 | 31.5 | 66.3 | 96.8 | 148.6 | 262.4 |
| 5.2 to 7.8 | 1.6 | 24.8 | 55.5 | 100.9 | 164.8 | 217.3 |
| 7.8 to 10.4 | 2.1 | 28.2 | 71.8 | 126.0 | 198.0 | 230.4 |
| 10.4 to 12.9 | 1.6 | 17.2 | 44.9 | 70.2 | 115.6 | 105.3 |
| 12.9 to 15.5 | 1.4 | 11.7 | 36.6 | 54.3 | 90.4 | 70.7 |
| 15.5 to 18.1 | 2.2 | 15.4 | 49.7 | 70.8 | 106.1 | 85.6 |
| 18.1 to 20.7 | 2.2 | 14.7 | 48.8 | 65.4 | 108.7 | 75.6 |
| 20.7 to 23.3 | 2.1 | 13.3 | 38.9 | 58.6 | 94.1 | 62.9 |
| 23.3 to 25.9 | 1.8 | 9.7 | 30.2 | 50.9 | 71.9 | 47.4 |
| 25.9 to 28.5 | 1.3 | 7.6 | 26.2 | 34.2 | 65.8 | 37.2 |
| 28.5 to 31.1 | 1.0 | 6.4 | 21.6 | 29.0 | 52.6 | 29.3 |
| 31.1 to 33.6 | 1.5 | 8.6 | 26.9 | 40.3 | 65.2 | 35.3 |
| 33.6 to 36.2 | 1.4 | 8.1 | 23.7 | 35.0 | 56.9 | 30.1 |
| 36.2 to 38.8 | 1.3 | 7.2 | 19.5 | 29.4 | 53.0 | 25.9 |
| 38.8 to 41.4 | 1.4 | 6.1 | 17.1 | 27.3 | 44.2 | 21.0 |
| 41.4 to 44.0 | 1.7 | 7.3 | 20.6 | 33.9 | 51.6 | 23.7 |
| 44.0 to 46.6 | 1.2 | 6.7 | 18.9 | 28.7 | 47.6 | 20.4 |
| 46.6 to 49.2 | 1.0 | 5.2 | 17.0 | 22.3 | 41.4 | 17.8 |
| 49.2 to 51.8 | 0.8 | 3.9 | 13.7 | 16.7 | 30.2 | 13.6 |
| 51.8 to 54.3 | 0.9 | 4.2 | 14.7 | 22.8 | 37.6 | 15.6 |
| 54.3 to 56.9 | 0.9 | 4.7 | 15.2 | 22.5 | 36.1 | 15.5 |
| 56.9 to 59.5 | 1.2 | 6.0 | 19.7 | 31.4 | 48.6 | 21.3 |
| 59.5 to 62.1 | 1.1 | 4.7 | 16.6 | 27.0 | 38.8 | 17.5 |
| 62.1 to 64.7 | 1.2 | 5.9 | 18.4 | 31.7 | 48.0 | 21.3 |
| 64.7 to 67.3 | 0.5 | 2.6 | 7.5 | 13.7 | 21.0 | 9.1 |
| 67.3 to 69.9 | 0.0 | 0.0 | 0.1 | 0.0 | 0.1 | 0.0 |
| 69.9 to 72.5 | 0.3 | 1.2 | 5.3 | 7.4 | 14.0 | 5.6 |
| 72.5 to 75.1 | 0.5 | 2.9 | 14.4 | 20.1 | 32.5 | 14.0 |
| 75.1 to 77.6 | 0.6 | 3.1 | 15.6 | 22.3 | 36.7 | 15.4 |
| 77.6 to 80.2 | 0.3 | 1.6 | 8.0 | 11.7 | 19.0 | 7.9 |
| 80.2 to 82.8 | 0.1 | 0.8 | 4.4 | 6.6 | 11.5 | 4.6 |
| 82.8 to 85.4 | 0.3 | 1.6 | 7.6 | 10.7 | 19.8 | 7.9 |
| 85.4 to 88.0 | 0.5 | 3.2 | 13.4 | 20.3 | 31.4 | 13.4 |
| 88.0 to 90.6 | 0.5 | 3.9 | 16.4 | 24.4 | 39.7 | 16.2 |
| 90.6 to 93.2 | 0.5 | 3.9 | 16.1 | 24.2 | 39.3 | 16.3 |
| 93.2 to 95.8 | 0.2 | 1.4 | 4.9 | 8.6 | 12.6 | 5.3 |
| 95.8 to 98.3 | 0.3 | 2.0 | 7.4 | 11.7 | 17.5 | 7.6 |
| 98.3 to 100.9 | 0.3 | 2.1 | 5.4 | 11.6 | 13.8 | 6.7 |
| 100.9 to 103.5 | 0.5 | 3.6 | 8.0 | 17.6 | 23.0 | 10.7 |
| 103.5 to 106.1 | 0.4 | 3.6 | 8.0 | 18.1 | 22.9 | 10.7 |
| 106.1 to 108.7 | 0.4 | 2.6 | 5.9 | 13.0 | 18.8 | 8.2 |
| 108.7 to 111.3 | 0.5 | 2.7 | 6.5 | 13.9 | 20.2 | 8.8 |
| 111.3 to 113.9 | 0.4 | 2.2 | 4.6 | 11.5 | 13.8 | 6.6 |
| 113.9 to 116.5 | 0.3 | 2.5 | 5.2 | 12.0 | 15.2 | 7.2 |
| 116.5 to 119.0 | 0.0 | 0.1 | 0.3 | 0.5 | 0.6 | 0.3 |
| 126.8 to 129.4 | 0.1 | 0.4 | 1.3 | 2.2 | 3.1 | 1.4 |
| 129.4 to 132.0 | 0.5 | 2.1 | 4.8 | 11.4 | 14.3 | 6.5 |
| 132.0 to 134.6 | 0.6 | 3.5 | 6.7 | 16.9 | 18.9 | 9.2 |
| 134.6 to 137.2 | 0.2 | 1.6 | 2.7 | 7.6 | 8.2 | 4.0 |
| 142.3 to 144.9 | 0.4 | 2.5 | 4.9 | 10.2 | 14.0 | 6.4 |
| 144.9 to 147.5 | 0.2 | 1.7 | 2.8 | 7.4 | 9.4 | 4.3 |
| 147.5 to 150.1 | 0.1 | 1.9 | 1.8 | 5.7 | 7.0 | 3.3 |
| 150.1 to 152.7 | 0.1 | 1.7 | 1.9 | 5.8 | 7.3 | 3.2 |
| 152.7 to 155.3 | 0.1 | 1.1 | 1.2 | 4.2 | 5.3 | 2.2 |
| 155.3 to 157.9 | 0.1 | 0.9 | 1.4 | 3.8 | 4.8 | 2.2 |
| 157.9 to 160.5 | 0.3 | 2.6 | 3.7 | 8.5 | 13.4 | 5.7 |
| 160.5 to 163.0 | 0.2 | 1.9 | 2.1 | 6.7 | 9.3 | 4.1 |
| 163.0 to 165.6 | 0.2 | 2.1 | 2.9 | 7.4 | 11.5 | 4.9 |
| 165.6 to 168.2 | 0.2 | 1.9 | 2.8 | 7.8 | 10.2 | 4.6 |
| 168.2 to 170.8 | 0.1 | 1.3 | 1.8 | 4.4 | 7.3 | 3.0 |
| 170.8 to 173.4 | 0.1 | 1.2 | 1.4 | 3.7 | 5.5 | 2.4 |
| 173.4 to 176.0 | 0.1 | 1.5 | 2.1 | 5.9 | 8.2 | 3.6 |
| 176.0 to 178.6 | 0.1 | 1.3 | 1.5 | 4.3 | 5.8 | 2.6 |
| 178.6 to 181.2 | 0.1 | 2.0 | 2.2 | 6.2 | 9.3 | 3.9 |
| 181.2 to 183.7 | 0.0 | 0.9 | 1.0 | 2.8 | 4.2 | 1.6 |
| 183.7 to 186.3 | 0.0 | 0.6 | 0.6 | 1.9 | 1.8 | 0.9 |
| 186.3 to 188.9 | 0.0 | 0.0 | 0.0 | 0.0 | 0.1 | 0.0 |

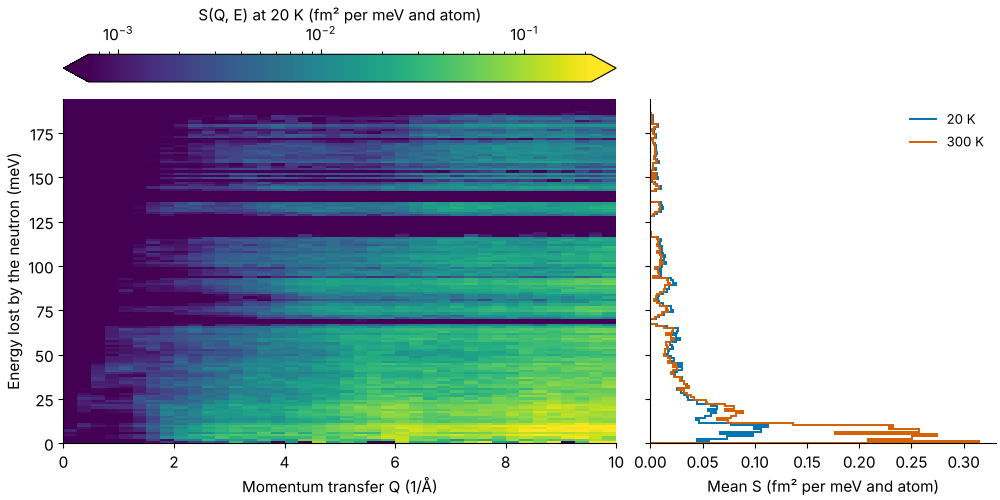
The coherent one-phonon scattering by a powder of F3 at 20 K (left, on a logarithmic scale), and its mean over Q from 2 to 10 1/Å at two temperatures (right). The speckle comes from sampling 100 vectors in each shell of Q.

These are the peaks of the mean spectrum at 20 K. A peak is a bin, 1.29 meV wide, that stands over three combined standard errors above the dip between it and any higher one. The search starts after the first bin that lies wholly above 0.1 THz, and at most the ten highest are listed.

| Energy (meV) | THz | S (fm² per meV and atom) | Standard error of S over ten batches of directions |
| --- | --- | --- | --- |
| 4.5 | 1.10 | 0.0987 | ±0.0060 |
| 9.7 | 2.35 | 0.1124 | ±0.0021 |
| 20.1 | 4.85 | 0.0636 | ±0.0023 |
| 31.7 | 7.67 | 0.0359 | ±0.0009 |
| 44.6 | 10.79 | 0.0306 | ±0.0011 |
| 47.2 | 11.42 | 0.0227 | ±0.0005 |
| 53.7 | 12.98 | 0.0219 | ±0.0007 |
| 58.9 | 14.24 | 0.0284 | ±0.0006 |
| 64.1 | 15.49 | 0.0261 | ±0.0008 |
| 89.9 | 21.75 | 0.0245 | ±0.0006 |

### Limits

As a test, six supercells were drawn from the harmonic phonons' own distribution of displacements, with zero-point motion. This is the rms force that the harmonic constants miss in them, as a share of the whole, at the first of 100, 300 and 600 K where it passes 40%. The test's supercell is smaller than the phonons', and has harmonic constants of its own. A large share need not shift an element's mean frequency much.

| T (K) | All atoms of F3 | B | O | Mg | Hg |
| --- | --- | --- | --- | --- | --- |
| 600 | 39% | 32% | 43% | 48% | 47% |

The bars cover the sampling alone. Incoherent scattering, absorption, scattering by several phonons and the modes' widths are left out, as is which Q and E an instrument can reach. With the force constants interpolated between the supercell's own wave vectors, F3 has imaginary modes down to 0.43i THz, which are left out of any sum that meets them. At q = (0, 0, 1/2) in the conventional cell's reciprocal axes, interpolation gives 0.43i THz, and a supercell that holds that wave vector gives 0.36i THz. So the structure may distort when cold, and values that hang on the lowest modes are unsure. For Mg in F3 48% of the rms force isn't harmonic at 600 K, so that element's motion is rough from there. No separate long-range electric term is added to the phonons, so the splitting of longitudinal from transverse optical modes is missing at Γ and rough near it. Neutrons are strongly absorbed by natural B and Hg, and that absorption is left out.

## Powder patterns and thermal motion of polymorph F3

DFT here is VASP in r²SCAN+rVV10.

The phonons here are calculated in the learned interatomic potential that was used for the structure search.

A powder pattern is how a laboratory would recognise the phase. The lines' places follow from the cell by Bragg's law, λ = 2d sin θ, and their strengths from the structure factor F = Σ f·exp(−2π² g·U·g)·exp(2πi g·r), summed over the atoms. Here g is the reciprocal vector of length 1/d, r an atom's place, U its tensor of mean square displacements, and f its scattering strength. For X-rays f starts at the atomic number and falls with sin θ/λ, and for neutrons it's a fixed length, which doesn't grow with the atomic number. Both come from standard tables for neutral, natural atoms. The wavelength is set to λ = 1.5406 Å (copper Kα₁) throughout.

Polymorph F3's values are those of ordering F3-1 (P1, 36 atoms) alone. It stands for 100% of the weight at 300 K, which is its own and that of any other orderings that weren't calculated and are assigned to it. It is periodic, so disorder among the sites isn't included.

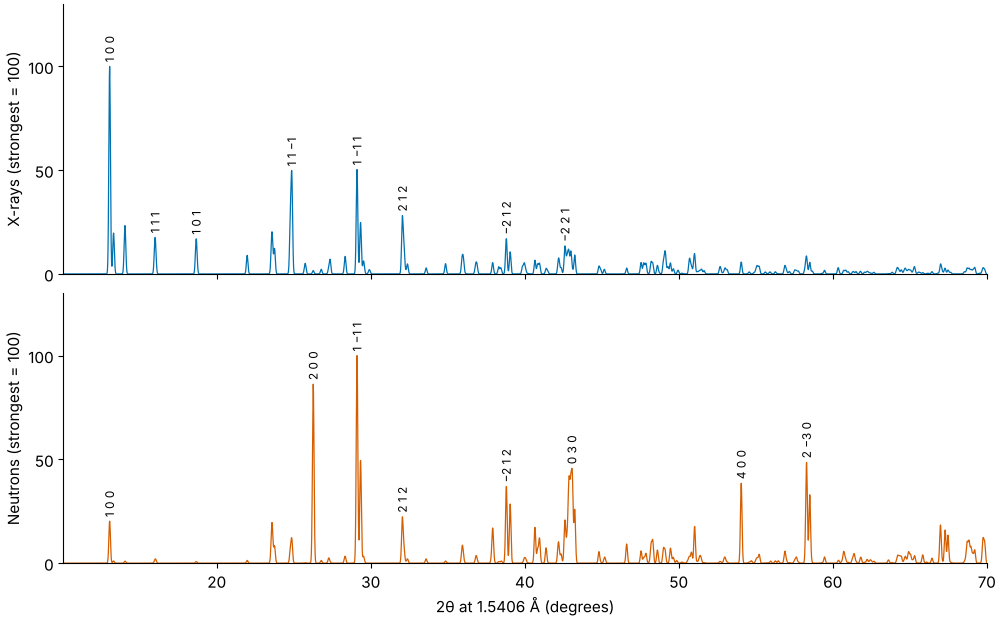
The calculated powder pattern of F3, for X-rays (top) and neutrons (bottom). Lines are given a full width of 0.12°, and some strong peaks are labelled, in the conventional cell of F3, by the reflection that adds the most at their top.

### Polymorph F3

DFT's static cell, in P1, has a = 7.193, b = 7.590 and c = 7.622 Å, with α = 60.3°, β = 79.8° and γ = 69.5°. The thermal strain comes from the learned potential's phonons in twelve strained cells. To first order it is the elastic compliance times Σ E·γ/V, where E is a mode's energy with its zero-point part, γ its Grüneisen tensor and V the volume. At 300 K that gives 0.48%, 0.46% and 0.73% along a, b and c. The cell then has a = 7.228, b = 7.624 and c = 7.678 Å, with α = 60.0°, β = 79.9° and γ = 69.7°, which is 1.6% larger in volume. The fractional coordinates are left as DFT's.

#### Thermal motion

An atom of mass m has U = Σ E·e·e*/(m·ω²), averaged over the mesh's wave vectors and summed over the branches, where E is a mode's energy with its zero-point part and e the atom's part of its eigenvector. These come from the learned potential's harmonic phonons, on a mesh of 8×8×8. A finite mesh misses a little of the longest waves' motion. At 300 K the distinct sites have the following, in Å², with B = 8π²U for the mean.

| Element and Wyckoff letter | x | y | z | Least U | Middle | Greatest | Mean U | B |
| --- | --- | --- | --- | --- | --- | --- | --- | --- |
| B a | 0.7382 | 0.4198 | 0.6594 | 0.0040 | 0.0040 | 0.0142 | 0.0074 | 0.58 |
| B a | 0.2638 | 0.2510 | 0.0043 | 0.0041 | 0.0041 | 0.0119 | 0.0067 | 0.53 |
| B a | 0.3039 | 0.2250 | 0.6581 | 0.0043 | 0.0048 | 0.0064 | 0.0052 | 0.41 |
| B a | 0.6946 | 0.4477 | 0.0053 | 0.0044 | 0.0048 | 0.0063 | 0.0052 | 0.41 |
| B a | 0.7961 | 0.7349 | 0.9969 | 0.0040 | 0.0043 | 0.0099 | 0.0060 | 0.48 |
| B a | 0.2220 | 0.5926 | 0.3336 | 0.0039 | 0.0042 | 0.0096 | 0.0059 | 0.47 |
| B a | 0.3105 | 0.5729 | 0.0106 | 0.0042 | 0.0050 | 0.0064 | 0.0052 | 0.41 |
| B a | 0.6995 | 0.7669 | 0.3232 | 0.0046 | 0.0065 | 0.0107 | 0.0072 | 0.57 |
| B a | 0.7608 | 0.0816 | 0.3307 | 0.0040 | 0.0041 | 0.0104 | 0.0062 | 0.49 |
| B a | 0.2183 | 0.9301 | 0.6677 | 0.0041 | 0.0042 | 0.0134 | 0.0073 | 0.57 |
| B a | 0.2997 | 0.9033 | 0.3283 | 0.0047 | 0.0060 | 0.0138 | 0.0082 | 0.64 |
| B a | 0.6904 | 0.0994 | 0.6510 | 0.0043 | 0.0051 | 0.0063 | 0.0052 | 0.41 |
| O a | 0.7122 | 0.2248 | 0.7378 | 0.0036 | 0.0051 | 0.0133 | 0.0073 | 0.58 |
| O a | 0.7465 | 0.4943 | 0.7890 | 0.0035 | 0.0049 | 0.0194 | 0.0093 | 0.73 |
| O a | 0.7447 | 0.2127 | 0.1261 | 0.0037 | 0.0051 | 0.0166 | 0.0085 | 0.67 |
| O a | 0.2415 | 0.4612 | 0.5397 | 0.0038 | 0.0050 | 0.0177 | 0.0088 | 0.70 |
| O a | 0.2587 | 0.1731 | 0.8757 | 0.0035 | 0.0049 | 0.0188 | 0.0091 | 0.72 |
| O a | 0.2906 | 0.4442 | 0.9257 | 0.0036 | 0.0050 | 0.0148 | 0.0078 | 0.62 |
| O a | 0.5040 | 0.5569 | 0.0377 | 0.0055 | 0.0089 | 0.0240 | 0.0128 | 1.01 |
| O a | 0.8368 | 0.5175 | 0.0664 | 0.0039 | 0.0044 | 0.0091 | 0.0058 | 0.46 |
| O a | 0.7998 | 0.8090 | 0.1247 | 0.0037 | 0.0051 | 0.0384 | 0.0157 | 1.24 |
| O a | 0.7894 | 0.5276 | 0.4590 | 0.0037 | 0.0046 | 0.0490 | 0.0191 | 1.51 |
| O a | 0.2043 | 0.8026 | 0.8707 | 0.0039 | 0.0059 | 0.0144 | 0.0081 | 0.64 |
| O a | 0.2003 | 0.5163 | 0.2114 | 0.0039 | 0.0044 | 0.0124 | 0.0069 | 0.54 |
| O a | 0.1921 | 0.8035 | 0.2666 | 0.0037 | 0.0058 | 0.0294 | 0.0129 | 1.02 |
| O a | 0.4988 | 0.8289 | 0.2939 | 0.0055 | 0.0313 | 0.2139 | 0.0836 | 6.60 |
| O a | 0.7611 | 0.8773 | 0.4078 | 0.0035 | 0.0048 | 0.0316 | 0.0133 | 1.05 |
| O a | 0.8061 | 0.1464 | 0.4544 | 0.0039 | 0.0045 | 0.0115 | 0.0066 | 0.52 |
| O a | 0.7917 | 0.8654 | 0.7928 | 0.0037 | 0.0052 | 0.0156 | 0.0082 | 0.65 |
| O a | 0.2102 | 0.1426 | 0.2050 | 0.0037 | 0.0046 | 0.0359 | 0.0148 | 1.17 |
| O a | 0.2476 | 0.8460 | 0.5418 | 0.0039 | 0.0052 | 0.0558 | 0.0217 | 1.71 |
| O a | 0.1645 | 0.1496 | 0.5995 | 0.0038 | 0.0044 | 0.0089 | 0.0057 | 0.45 |
| O a | 0.4955 | 0.1250 | 0.6173 | 0.0056 | 0.0089 | 0.0231 | 0.0125 | 0.99 |
| Mg a | 0.0004 | 0.3336 | 0.3322 | 0.0048 | 0.0056 | 0.0079 | 0.0061 | 0.48 |
| Hg a | 0.9913 | 0.0390 | 0.9793 | 0.0063 | 0.0070 | 0.0094 | 0.0075 | 0.60 |
| Hg a | 0.0067 | 0.6526 | 0.6692 | 0.0056 | 0.0086 | 0.0116 | 0.0086 | 0.68 |

| T (K) | Mean U of B | Mean U of O | Mean U of Mg | Mean U of Hg |
| --- | --- | --- | --- | --- |
| 0 | 0.0026 | 0.0034 | 0.0026 | 0.0011 |
| 100 | 0.0034 | 0.0060 | 0.0032 | 0.0029 |
| 200 | 0.0048 | 0.0100 | 0.0045 | 0.0054 |
| 300 | 0.0063 | 0.0142 | 0.0061 | 0.0081 |
| 400 | 0.0079 | 0.0185 | 0.0078 | 0.0107 |
| 600 | 0.0112 | 0.0273 | 0.0114 | 0.0160 |
| 900 | 0.0164 | 0.0407 | 0.0169 | 0.0240 |

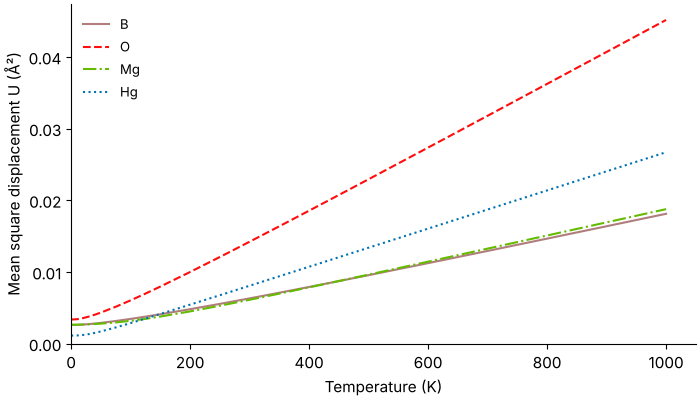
The harmonic mean square displacement along one direction in F3, averaged over directions and over each element's atoms. What remains at 0 K is zero-point motion.

#### The strongest X-ray line, worked through

For 1 0 0, d = 6.7806 Å, so 2θ = 13.05° and sin θ/λ = 0.0737 per Å. Each element's sum is over its atoms in the calculated cell of 36, and holds their phases and thermal factors.

| Element | f (electrons) | Sum, real part | Imaginary part |
| --- | --- | --- | --- |
| B | 4.44 | −1.461 | 0.010 |
| O | 7.57 | −0.096 | −0.002 |
| Mg | 11.05 | 0.997 | 0.003 |
| Hg | 77.73 | 1.991 | −0.012 |

Adding f times each sum gives |F| = 158.6 electrons. The line's strength is |F|² times the number of equivalent reflections, 2, times the Lorentz and polarisation factor (1 + cos²2θ)/(sin²θ·cos θ) = 152.0. Neutrons have the same form without the factor 1 + cos²2θ.

#### Lines

From 2θ = 3.1° to 70°, 192 distinct reflections reach 1% of the strongest for X-rays or for neutrons. These are the 150 strongest. Reflections that overlap are listed apart.

| h k l | d (Å) | 2θ (°) | Equivalents | X-ray F (electrons) | X-ray strength (strongest = 100) | Neutron F (fm) | Neutron strength (strongest = 100) |
| --- | --- | --- | --- | --- | --- | --- | --- |
| 1 0 0 | 6.7806 | 13.05 | 2 | 158.6 | 100.0 | 22.3 | 23.4 |
| 0 0 1 | 6.6516 | 13.30 | 2 | 71.8 | 19.7 | 5.2 | 1.2 |
| 0 1 1 | 6.3062 | 14.03 | 2 | 71.4 | 17.5 | 3.2 | 0.4 |
| 0 1 0 | 6.2936 | 14.06 | 2 | 43.7 | 6.5 | 4.2 | 0.7 |
| 1 1 1 | 5.5409 | 15.98 | 2 | 68.7 | 12.4 | 5.9 | 1.1 |
| 1 1 0 | 5.5244 | 16.03 | 2 | 52.0 | 7.1 | 7.1 | 1.6 |
| 1 0 1 | 4.7534 | 18.65 | 2 | 74.3 | 10.6 | 4.9 | 0.6 |
| 1 0 −1 | 4.7433 | 18.69 | 2 | 63.4 | 7.7 | 4.0 | 0.4 |
| −1 1 1 | 4.0416 | 21.97 | 2 | 70.2 | 6.7 | 2.3 | 0.1 |
| 1 −1 0 | 4.0414 | 21.98 | 2 | 40.7 | 2.3 | 9.2 | 1.4 |
| 0 1 2 | 3.7729 | 23.56 | 2 | 101.1 | 12.1 | 29.1 | 12.5 |
| 0 1 −1 | 3.7648 | 23.61 | 2 | 96.6 | 11.0 | 30.0 | 13.3 |
| 1 2 1 | 3.7430 | 23.75 | 2 | 101.9 | 12.1 | 25.6 | 9.5 |
| 1 1 2 | 3.5902 | 24.78 | 2 | 149.3 | 23.7 | 22.8 | 7.0 |
| 1 1 −1 | 3.5768 | 24.87 | 2 | 148.7 | 23.3 | 23.3 | 7.2 |
| 0 2 1 | 3.5764 | 24.88 | 2 | 143.6 | 21.7 | 20.4 | 5.6 |
| 2 1 1 | 3.4607 | 25.72 | 2 | 56.8 | 3.2 | 3.4 | 0.1 |
| 2 1 0 | 3.4547 | 25.77 | 2 | 50.0 | 2.4 | 3.2 | 0.1 |
| 2 0 0 | 3.3903 | 26.27 | 2 | 41.6 | 1.6 | 91.3 | 100.0 |
| 0 0 2 | 3.3258 | 26.78 | 2 | 49.9 | 2.2 | 11.4 | 1.5 |
| 1 2 2 | 3.2671 | 27.27 | 2 | 54.2 | 2.5 | 15.9 | 2.8 |
| 1 2 0 | 3.2569 | 27.36 | 2 | 86.4 | 6.4 | 6.1 | 0.4 |
| 0 2 0 | 3.1468 | 28.34 | 2 | 100.8 | 8.1 | 18.5 | 3.5 |
| −1 1 2 | 3.0654 | 29.11 | 2 | 179.6 | 24.3 | 70.9 | 49.6 |
| 1 −1 1 | 3.0652 | 29.11 | 2 | 185.6 | 26.0 | 82.1 | 66.4 |
| 2 2 1 | 3.0419 | 29.34 | 2 | 182.8 | 24.8 | 76.9 | 57.4 |
| 2 0 1 | 3.0232 | 29.52 | 2 | 84.7 | 5.2 | 18.8 | 3.4 |
| 2 0 −1 | 3.0180 | 29.58 | 2 | 46.5 | 1.6 | 8.6 | 0.7 |
| 1 0 −2 | 2.9834 | 29.93 | 2 | 46.1 | 1.5 | 2.3 | 0.1 |
| 2 1 2 | 2.7906 | 32.05 | 2 | 150.0 | 13.8 | 39.8 | 13.0 |
| −1 2 1 | 2.7898 | 32.06 | 2 | 144.8 | 12.9 | 38.3 | 12.1 |
| 2 1 −1 | 2.7812 | 32.16 | 2 | 140.1 | 12.0 | 30.4 | 7.6 |
| 2 2 0 | 2.7622 | 32.39 | 2 | 88.4 | 4.7 | 17.1 | 2.4 |
| 2 −1 0 | 2.6659 | 33.59 | 2 | 39.4 | 0.9 | 14.3 | 1.5 |
| −2 1 1 | 2.6651 | 33.60 | 2 | 61.1 | 2.1 | 10.7 | 0.9 |
| 1 −2 0 | 2.5718 | 34.86 | 2 | 94.9 | 4.6 | 12.7 | 1.1 |
| 1 3 2 | 2.4978 | 35.92 | 2 | 100.3 | 4.8 | 27.3 | 5.0 |
| 0 1 3 | 2.4957 | 35.96 | 2 | 74.8 | 2.7 | 21.6 | 3.1 |
| 1 3 1 | 2.4947 | 35.97 | 2 | 4.3 | 0.0 | 16.1 | 1.7 |
| 0 1 −2 | 2.4917 | 36.01 | 2 | 94.0 | 4.2 | 18.2 | 2.2 |
| 1 2 3 | 2.4907 | 36.03 | 2 | 59.0 | 1.7 | 5.6 | 0.2 |
| 1 1 3 | 2.4412 | 36.79 | 2 | 59.1 | 1.6 | 3.4 | 0.1 |
| 0 2 3 | 2.4384 | 36.83 | 2 | 80.6 | 2.9 | 23.2 | 3.4 |
| 1 1 −2 | 2.4342 | 36.90 | 2 | 88.9 | 3.6 | 15.3 | 1.5 |
| 2 0 −2 | 2.3717 | 37.91 | 2 | 80.3 | 2.7 | 39.6 | 9.5 |
| 3 1 1 | 2.3707 | 37.92 | 2 | 76.7 | 2.5 | 36.8 | 8.2 |
| 3 1 0 | 2.3682 | 37.96 | 2 | 31.4 | 0.4 | 22.7 | 3.1 |
| 0 3 2 | 2.3479 | 38.31 | 2 | 89.6 | 3.3 | 10.2 | 0.6 |
| 2 3 2 | 2.3399 | 38.44 | 2 | 81.3 | 2.7 | 9.0 | 0.5 |
| 2 −1 1 | 2.3198 | 38.79 | 2 | 139.8 | 7.9 | 55.8 | 18.0 |
| −2 1 2 | 2.3182 | 38.82 | 2 | 155.4 | 9.8 | 67.6 | 26.4 |
| 3 2 1 | 2.3047 | 39.05 | 2 | 163.6 | 10.7 | 76.0 | 33.1 |
| 3 0 0 | 2.2602 | 39.85 | 2 | 95.5 | 3.5 | 5.6 | 0.2 |
| 1 −1 2 | 2.2539 | 39.97 | 2 | 98.1 | 3.6 | 19.9 | 2.2 |
| 2 2 3 | 2.2490 | 40.06 | 2 | 66.4 | 1.7 | 20.0 | 2.2 |
| 0 0 3 | 2.2172 | 40.66 | 2 | 134.8 | 6.6 | 61.2 | 20.0 |
| 1 3 3 | 2.2082 | 40.83 | 2 | 113.0 | 4.6 | 37.7 | 7.5 |
| 1 3 0 | 2.2018 | 40.96 | 2 | 117.6 | 5.0 | 51.1 | 13.7 |
| 3 2 2 | 2.1802 | 41.38 | 2 | 83.7 | 2.5 | 40.7 | 8.6 |
| 3 0 1 | 2.1414 | 42.17 | 2 | 99.5 | 3.3 | 38.4 | 7.4 |
| 2 1 3 | 2.1392 | 42.21 | 2 | 82.4 | 2.3 | 23.9 | 2.8 |
| 3 0 −1 | 2.1387 | 42.22 | 2 | 58.6 | 1.2 | 18.5 | 1.7 |
| −1 2 3 | 2.1384 | 42.23 | 2 | 78.9 | 2.1 | 18.8 | 1.8 |
| 2 1 −2 | 2.1321 | 42.36 | 2 | 94.9 | 3.0 | 31.5 | 4.9 |
| −2 2 1 | 2.1210 | 42.59 | 2 | 152.3 | 7.6 | 56.8 | 15.8 |
| 3 1 2 | 2.1188 | 42.64 | 2 | 147.2 | 7.1 | 46.2 | 10.4 |
| 3 1 −1 | 2.1134 | 42.75 | 2 | 153.6 | 7.7 | 51.6 | 13.0 |
| 1 0 3 | 2.1087 | 42.85 | 2 | 175.9 | 10.0 | 79.1 | 30.3 |
| 1 0 −3 | 2.1061 | 42.91 | 2 | 51.2 | 0.8 | 67.9 | 22.3 |
| 0 3 3 | 2.1021 | 42.99 | 2 | 180.1 | 10.4 | 86.9 | 36.5 |
| 0 3 0 | 2.0979 | 43.08 | 2 | 40.1 | 0.5 | 74.0 | 26.3 |
| 2 3 3 | 2.0972 | 43.10 | 2 | 57.8 | 1.1 | 61.3 | 18.0 |
| 2 3 0 | 2.0904 | 43.24 | 2 | 169.5 | 9.1 | 78.8 | 29.6 |
| −2 2 2 | 2.0208 | 44.81 | 2 | 7.1 | 0.0 | 21.5 | 2.1 |
| 2 −2 0 | 2.0207 | 44.82 | 2 | 110.6 | 3.6 | 31.1 | 4.3 |
| −1 3 2 | 2.0161 | 44.93 | 2 | 85.2 | 2.1 | 8.7 | 0.3 |
| 3 3 2 | 2.0059 | 45.16 | 2 | 88.0 | 2.2 | 23.3 | 2.4 |
| 3 −1 0 | 1.9474 | 46.60 | 2 | 8.2 | 0.0 | 19.0 | 1.5 |
| −3 1 1 | 1.9467 | 46.62 | 2 | 102.5 | 2.8 | 47.0 | 9.2 |
| 1 2 4 | 1.9107 | 47.55 | 2 | 146.7 | 5.5 | 41.1 | 6.8 |
| 1 2 −2 | 1.9046 | 47.71 | 2 | 126.2 | 4.0 | 24.7 | 2.4 |
| 1 4 2 | 1.8988 | 47.87 | 2 | 132.8 | 4.4 | 35.1 | 4.9 |
| 0 2 4 | 1.8865 | 48.20 | 2 | 148.7 | 5.5 | 50.7 | 10.2 |
| 0 2 −2 | 1.8824 | 48.31 | 2 | 139.7 | 4.8 | 55.2 | 12.0 |
| 2 4 2 | 1.8715 | 48.61 | 2 | 129.0 | 4.1 | 38.9 | 5.9 |
| 2 0 3 | 1.8574 | 49.00 | 2 | 152.4 | 5.5 | 45.0 | 7.8 |
| 2 0 −3 | 1.8538 | 49.10 | 2 | 124.7 | 3.7 | 8.7 | 0.3 |
| −1 3 3 | 1.8537 | 49.11 | 2 | 150.3 | 5.4 | 40.6 | 6.3 |
| 1 −3 0 | 1.8517 | 49.16 | 2 | 107.7 | 2.8 | 8.7 | 0.3 |
| 3 3 3 | 1.8470 | 49.30 | 2 | 119.7 | 3.4 | 1.1 | 0.0 |
| 3 3 0 | 1.8415 | 49.46 | 2 | 148.6 | 5.2 | 42.0 | 6.7 |
| 1 3 4 | 1.8408 | 49.47 | 2 | 20.5 | 0.1 | 21.1 | 1.7 |
| 1 3 −1 | 1.8347 | 49.65 | 2 | 102.8 | 2.5 | 26.1 | 2.6 |
| 1 4 1 | 1.8243 | 49.95 | 2 | 88.4 | 1.8 | 2.9 | 0.0 |
| 2 4 1 | 1.7998 | 50.68 | 2 | 100.0 | 2.2 | 25.1 | 2.3 |
| 3 −1 1 | 1.7998 | 50.68 | 2 | 105.5 | 2.5 | 15.4 | 0.9 |
| −3 1 2 | 1.7982 | 50.73 | 2 | 127.3 | 3.6 | 13.0 | 0.6 |
| 2 2 4 | 1.7951 | 50.82 | 2 | 121.4 | 3.2 | 40.6 | 6.0 |
| 4 2 1 | 1.7904 | 50.97 | 2 | 112.7 | 2.8 | 9.7 | 0.3 |
| 2 2 −2 | 1.7884 | 51.03 | 2 | 130.1 | 3.7 | 58.1 | 12.1 |
| 0 4 2 | 1.7882 | 51.03 | 2 | 114.2 | 2.8 | 45.3 | 7.4 |
| 0 3 4 | 1.7778 | 51.35 | 2 | 44.3 | 0.4 | 24.7 | 2.2 |
| 2 3 4 | 1.7753 | 51.43 | 2 | 55.1 | 0.6 | 27.2 | 2.6 |
| 0 3 −1 | 1.7735 | 51.49 | 2 | 94.1 | 1.9 | 11.5 | 0.5 |
| 2 3 −1 | 1.7685 | 51.64 | 2 | 86.7 | 1.6 | 9.0 | 0.3 |
| −1 2 4 | 1.7366 | 52.66 | 2 | 109.9 | 2.5 | 14.6 | 0.7 |
| 0 4 3 | 1.7279 | 52.95 | 2 | 13.3 | 0.0 | 21.4 | 1.6 |
| 0 4 1 | 1.7259 | 53.02 | 2 | 104.1 | 2.2 | 25.0 | 2.1 |
| 3 4 2 | 1.7222 | 53.14 | 2 | 99.4 | 2.0 | 13.9 | 0.6 |
| 4 0 0 | 1.6952 | 54.05 | 2 | 173.3 | 5.7 | 116.7 | 44.6 |
| −3 2 1 | 1.6676 | 55.02 | 2 | 103.9 | 2.0 | 23.2 | 1.7 |
| 4 1 2 | 1.6653 | 55.10 | 2 | 110.5 | 2.2 | 25.6 | 2.1 |
| 4 1 −1 | 1.6620 | 55.22 | 2 | 123.1 | 2.8 | 39.1 | 4.8 |
| 1 −3 1 | 1.6174 | 56.88 | 2 | 107.2 | 2.0 | 36.7 | 4.1 |
| −3 2 2 | 1.6174 | 56.88 | 2 | 29.7 | 0.1 | 23.8 | 1.7 |
| 3 2 4 | 1.6008 | 57.53 | 2 | 103.4 | 1.8 | 24.1 | 1.7 |
| −1 4 2 | 1.5980 | 57.64 | 2 | 95.2 | 1.5 | 33.1 | 3.2 |
| 2 −3 0 | 1.5819 | 58.28 | 2 | 144.1 | 3.3 | 101.1 | 29.8 |
| 3 0 −3 | 1.5811 | 58.31 | 2 | 160.5 | 4.1 | 99.3 | 28.7 |
| 4 3 3 | 1.5764 | 58.50 | 2 | 165.3 | 4.4 | 112.4 | 36.5 |
| −1 4 1 | 1.5532 | 59.46 | 2 | 106.6 | 1.8 | 35.1 | 3.5 |
| −4 1 1 | 1.5242 | 60.71 | 2 | 91.0 | 1.2 | 44.0 | 5.3 |
| 1 2 5 | 1.5218 | 60.82 | 2 | 65.6 | 0.6 | 30.0 | 2.4 |
| 4 0 2 | 1.5116 | 61.27 | 2 | 28.6 | 0.1 | 27.8 | 2.1 |
| 4 0 −2 | 1.5090 | 61.39 | 2 | 29.1 | 0.1 | 36.4 | 3.6 |
| 1 5 3 | 1.5002 | 61.79 | 2 | 92.6 | 1.2 | 24.8 | 1.6 |
| 1 5 2 | 1.4992 | 61.84 | 2 | 30.4 | 0.1 | 28.0 | 2.1 |
| 2 2 5 | 1.4615 | 63.61 | 2 | 36.6 | 0.2 | 26.7 | 1.8 |
| 3 5 2 | 1.4490 | 64.23 | 2 | 25.1 | 0.1 | 34.4 | 3.0 |
| 0 1 −4 | 1.4469 | 64.34 | 2 | 70.4 | 0.6 | 37.3 | 3.5 |
| 5 2 1 | 1.4446 | 64.45 | 2 | 78.5 | 0.8 | 36.8 | 3.4 |
| 2 5 4 | 1.4394 | 64.71 | 2 | 109.3 | 1.5 | 30.5 | 2.3 |
| 1 1 −4 | 1.4350 | 64.93 | 2 | 118.0 | 1.8 | 46.9 | 5.5 |
| 2 4 5 | 1.4327 | 65.05 | 2 | 119.3 | 1.8 | 43.1 | 4.6 |
| 1 5 4 | 1.4301 | 65.18 | 2 | 71.2 | 0.6 | 25.4 | 1.6 |
| 1 5 1 | 1.4275 | 65.32 | 2 | 97.0 | 1.2 | 37.8 | 3.5 |
| 5 1 0 | 1.4173 | 65.85 | 2 | 69.2 | 0.6 | 40.5 | 4.0 |
| −1 1 5 | 1.3959 | 66.99 | 2 | 137.1 | 2.2 | 87.6 | 18.2 |
| 1 −1 4 | 1.3958 | 66.99 | 2 | 92.2 | 1.0 | 31.3 | 2.3 |
| 0 4 −1 | 1.3903 | 67.29 | 2 | 111.8 | 1.5 | 86.1 | 17.5 |
| 3 5 4 | 1.3869 | 67.48 | 2 | 124.5 | 1.8 | 81.5 | 15.6 |
| −3 1 4 | 1.3664 | 68.63 | 2 | 58.6 | 0.4 | 29.3 | 2.0 |
| −2 4 1 | 1.3649 | 68.71 | 2 | 99.8 | 1.1 | 35.0 | 2.8 |
| 2 1 −4 | 1.3646 | 68.73 | 2 | 118.1 | 1.6 | 59.3 | 8.1 |
| 3 4 5 | 1.3627 | 68.84 | 2 | 126.9 | 1.8 | 70.2 | 11.3 |
| 0 5 1 | 1.3605 | 68.97 | 2 | 99.3 | 1.1 | 59.1 | 8.0 |
| 5 1 2 | 1.3584 | 69.09 | 2 | 113.4 | 1.4 | 45.3 | 4.7 |
| 5 1 −1 | 1.3563 | 69.21 | 2 | 120.4 | 1.6 | 51.5 | 6.0 |
| 3 −3 0 | 1.3471 | 69.75 | 2 | 108.5 | 1.3 | 73.7 | 12.2 |
| 4 0 −3 | 1.3453 | 69.86 | 2 | 124.1 | 1.7 | 68.6 | 10.5 |

### Limits

As a test, six supercells were drawn from the harmonic phonons' own distribution of displacements, with zero-point motion. This is the rms force that the harmonic constants miss in them, as a share of the whole, at the first of 100, 300 and 600 K where it passes 40%. The test's supercell is smaller than the phonons', and has harmonic constants of its own. A large share need not shift an element's mean frequency much.

| T (K) | All atoms of F3 | B | O | Mg | Hg |
| --- | --- | --- | --- | --- | --- |
| 600 | 39% | 32% | 43% | 48% | 47% |

Texture, absorption, anomalous scattering and diffuse scattering are left out. Each ordering is periodic, so lines that come only from its order would be weaker, broader or absent in a disordered sample. Neutrons are strongly absorbed by natural B and Hg, and that absorption is left out. With the force constants interpolated between the supercell's own wave vectors, F3 has imaginary modes down to 0.43i THz, which are left out of any sum that meets them. At q = (0, 0, 1/2) in the conventional cell's reciprocal axes, interpolation gives 0.43i THz, and a supercell that holds that wave vector gives 0.36i THz. So the structure may distort when cold, and values that hang on the lowest modes are unsure. For Mg in F3 48% of the rms force isn't harmonic at 600 K, so that element's motion is rough from there. No separate long-range electric term is added to the phonons, so the splitting of longitudinal from transverse optical modes is missing at Γ and rough near it.

## Local structure and the atoms' vibrations of polymorph F3

The phonons here are calculated in the learned interatomic potential that was used for the structure search.

Total scattering and X-ray absorption fine structure see distances between atoms, blurred by vibration. Neighbours tend to move together, so the blur is less than their separate motions would give. For two atoms joined by the unit vector d, the mean square relative displacement is σ² = d·U₁·d + d·U₂·d − 2⟨(d·u₁)(d·u₂)⟩, where U is an atom's own mean square displacement and the last term is summed over all the phonons with their phases.

Polymorph F3's values are those of ordering F3-1 (P1, 36 atoms) alone. It stands for 100% of the weight at 300 K, which is its own and that of any other orderings that weren't calculated and are assigned to it. It is periodic, so disorder among the sites isn't included.

### Polymorph F3

The phonons are the learned potential's, from a supercell of 3492 atoms and a mesh of 8×8×8 wave vectors. Distances are those of its static structure, with no thermal expansion.

#### Near contacts

Each row is a set of contacts that symmetry makes equal, in the first shell of its two elements. Two elements are listed if their shortest distance is within 1.25 times the larger of their nearest-neighbour distances. A shell ends at the widest gap in their distances that begins within 1.35 times the shortest. σ² is in Å². The last column is the share of the two atoms' separate motion at 300 K that their moving together removes.

| Pair | Length (Å) | In the primitive cell | σ² at 20 K | σ² at 100 K | σ² at 200 K | σ² at 300 K | σ² at 450 K | σ² at 600 K | Correlation |
| --- | --- | --- | --- | --- | --- | --- | --- | --- | --- |
| B–O | 1.350 | 1 | 0.0020 | 0.0020 | 0.0020 | 0.0021 | 0.0022 | 0.0023 | 77% |
| B–O | 1.354 | 1 | 0.0020 | 0.0020 | 0.0021 | 0.0021 | 0.0022 | 0.0024 | 73% |
| B–O | 1.355 | 1 | 0.0020 | 0.0020 | 0.0021 | 0.0021 | 0.0022 | 0.0024 | 74% |
| B–O | 1.361 | 1 | 0.0021 | 0.0021 | 0.0021 | 0.0021 | 0.0023 | 0.0024 | 72% |
| B–O | 1.363 | 1 | 0.0021 | 0.0021 | 0.0021 | 0.0022 | 0.0023 | 0.0025 | 73% |
| B–O | 1.363 | 1 | 0.0021 | 0.0021 | 0.0022 | 0.0022 | 0.0024 | 0.0026 | 73% |
| B–O | 1.366 | 1 | 0.0021 | 0.0021 | 0.0022 | 0.0022 | 0.0023 | 0.0025 | 76% |
| B–O | 1.368 | 1 | 0.0021 | 0.0021 | 0.0022 | 0.0022 | 0.0024 | 0.0026 | 72% |
| B–O | 1.369 | 1 | 0.0021 | 0.0021 | 0.0021 | 0.0022 | 0.0023 | 0.0025 | 74% |
| B–O | 1.370 | 1 | 0.0021 | 0.0021 | 0.0021 | 0.0022 | 0.0023 | 0.0024 | 74% |
| B–O | 1.373 | 1 | 0.0022 | 0.0022 | 0.0022 | 0.0023 | 0.0024 | 0.0027 | 85% |
| B–O | 1.375 | 1 | 0.0022 | 0.0022 | 0.0022 | 0.0023 | 0.0025 | 0.0027 | 83% |
| B–O | 1.377 | 1 | 0.0022 | 0.0022 | 0.0022 | 0.0023 | 0.0024 | 0.0026 | 70% |
| B–O | 1.379 | 1 | 0.0022 | 0.0022 | 0.0022 | 0.0023 | 0.0024 | 0.0026 | 74% |
| B–O | 1.380 | 1 | 0.0022 | 0.0022 | 0.0022 | 0.0023 | 0.0024 | 0.0027 | 75% |
| B–O | 1.382 | 1 | 0.0022 | 0.0022 | 0.0022 | 0.0023 | 0.0024 | 0.0026 | 71% |
| B–O | 1.382 | 1 | 0.0022 | 0.0022 | 0.0022 | 0.0023 | 0.0024 | 0.0026 | 81% |
| B–O | 1.384 | 1 | 0.0022 | 0.0022 | 0.0022 | 0.0022 | 0.0024 | 0.0026 | 76% |
| B–O | 1.386 | 1 | 0.0022 | 0.0022 | 0.0023 | 0.0023 | 0.0025 | 0.0027 | 82% |
| B–O | 1.388 | 1 | 0.0022 | 0.0022 | 0.0023 | 0.0023 | 0.0025 | 0.0027 | 74% |
| B–O | 1.389 | 1 | 0.0022 | 0.0022 | 0.0023 | 0.0023 | 0.0024 | 0.0027 | 73% |
| B–O | 1.396 | 1 | 0.0023 | 0.0023 | 0.0023 | 0.0024 | 0.0025 | 0.0028 | 80% |
| B–O | 1.396 | 1 | 0.0023 | 0.0023 | 0.0023 | 0.0023 | 0.0025 | 0.0027 | 73% |
| B–O | 1.397 | 1 | 0.0023 | 0.0023 | 0.0023 | 0.0024 | 0.0026 | 0.0028 | 80% |
| B–O | 1.464 | 1 | 0.0027 | 0.0027 | 0.0028 | 0.0029 | 0.0032 | 0.0036 | 65% |
| B–O | 1.469 | 1 | 0.0027 | 0.0028 | 0.0028 | 0.0029 | 0.0033 | 0.0037 | 65% |
| B–O | 1.476 | 1 | 0.0028 | 0.0029 | 0.0030 | 0.0031 | 0.0035 | 0.0041 | 80% |
| B–O | 1.481 | 1 | 0.0028 | 0.0029 | 0.0029 | 0.0030 | 0.0034 | 0.0038 | 66% |
| B–O | 1.484 | 1 | 0.0029 | 0.0029 | 0.0030 | 0.0031 | 0.0035 | 0.0040 | 65% |
| B–O | 1.485 | 1 | 0.0029 | 0.0029 | 0.0030 | 0.0032 | 0.0036 | 0.0041 | 77% |
| B–O | 1.488 | 1 | 0.0029 | 0.0030 | 0.0030 | 0.0032 | 0.0036 | 0.0041 | 75% |
| B–O | 1.504 | 1 | 0.0031 | 0.0032 | 0.0033 | 0.0035 | 0.0040 | 0.0047 | 62% |
| B–O | 1.506 | 1 | 0.0032 | 0.0032 | 0.0032 | 0.0034 | 0.0039 | 0.0046 | 66% |
| B–O | 1.507 | 1 | 0.0032 | 0.0032 | 0.0033 | 0.0035 | 0.0040 | 0.0046 | 79% |
| B–O | 1.509 | 1 | 0.0032 | 0.0032 | 0.0034 | 0.0036 | 0.0042 | 0.0050 | 61% |
| B–O | 1.510 | 1 | 0.0032 | 0.0032 | 0.0033 | 0.0034 | 0.0039 | 0.0046 | 64% |
| B–O | 1.511 | 1 | 0.0032 | 0.0032 | 0.0033 | 0.0035 | 0.0040 | 0.0046 | 81% |
| B–O | 1.513 | 1 | 0.0032 | 0.0032 | 0.0033 | 0.0034 | 0.0039 | 0.0045 | 63% |
| B–O | 1.519 | 1 | 0.0032 | 0.0033 | 0.0034 | 0.0036 | 0.0041 | 0.0047 | 62% |
| B–O | 1.520 | 1 | 0.0033 | 0.0033 | 0.0034 | 0.0036 | 0.0041 | 0.0048 | 61% |
| B–O | 1.520 | 1 | 0.0033 | 0.0033 | 0.0035 | 0.0038 | 0.0044 | 0.0052 | 80% |
| B–O | 1.520 | 1 | 0.0033 | 0.0034 | 0.0035 | 0.0038 | 0.0044 | 0.0052 | 63% |
| Mg–O | 2.077 | 1 | 0.0038 | 0.0039 | 0.0045 | 0.0055 | 0.0072 | 0.0091 | 43% |
| Mg–O | 2.088 | 1 | 0.0039 | 0.0040 | 0.0047 | 0.0057 | 0.0076 | 0.0096 | 40% |
| Mg–O | 2.114 | 1 | 0.0041 | 0.0044 | 0.0053 | 0.0066 | 0.0090 | 0.0114 | 40% |
| Mg–O | 2.126 | 1 | 0.0043 | 0.0047 | 0.0058 | 0.0074 | 0.0100 | 0.0128 | 36% |
| Mg–O | 2.150 | 1 | 0.0051 | 0.0068 | 0.0098 | 0.0134 | 0.0190 | 0.0248 | 38% |
| Mg–O | 2.176 | 1 | 0.0056 | 0.0081 | 0.0122 | 0.0170 | 0.0244 | 0.0320 | 30% |
| Hg–O | 2.234 | 1 | 0.0030 | 0.0037 | 0.0052 | 0.0070 | 0.0099 | 0.0128 | 57% |
| Hg–O | 2.250 | 1 | 0.0029 | 0.0037 | 0.0052 | 0.0069 | 0.0097 | 0.0126 | 48% |
| Hg–O | 2.278 | 1 | 0.0032 | 0.0038 | 0.0052 | 0.0069 | 0.0097 | 0.0126 | 61% |
| Hg–O | 2.290 | 1 | 0.0033 | 0.0042 | 0.0060 | 0.0081 | 0.0116 | 0.0151 | 49% |
| Hg–O | 2.291 | 1 | 0.0029 | 0.0038 | 0.0054 | 0.0073 | 0.0102 | 0.0133 | 59% |
| Hg–O | 2.293 | 1 | 0.0028 | 0.0033 | 0.0045 | 0.0059 | 0.0082 | 0.0106 | 58% |
| Hg–O | 2.325 | 1 | 0.0028 | 0.0036 | 0.0051 | 0.0069 | 0.0096 | 0.0125 | 63% |
| Hg–O | 2.346 | 1 | 0.0036 | 0.0053 | 0.0081 | 0.0113 | 0.0163 | 0.0214 | 40% |
| Hg–O | 2.371 | 1 | 0.0035 | 0.0049 | 0.0074 | 0.0102 | 0.0147 | 0.0193 | 62% |
| Hg–O | 2.381 | 1 | 0.0046 | 0.0078 | 0.0130 | 0.0185 | 0.0271 | 0.0359 | 56% |
| Hg–O | 2.450 | 1 | 0.0044 | 0.0060 | 0.0093 | 0.0130 | 0.0188 | 0.0248 | 29% |
| Hg–O | 2.527 | 1 | 0.0051 | 0.0077 | 0.0125 | 0.0178 | 0.0260 | 0.0344 | 19% |

Where a shell is narrow, a measurement sees its thermal σ² and the static variance of its lengths added together. By kind, and split at any gap of over 0.2 Å, these are:

| Pair | Contacts in the primitive cell | Mean length (Å) | Static variance (Å²) | Thermal σ² at 20 K (Å²) | At 300 K | Range of lengths (Å) | Range of σ² at 300 K |
| --- | --- | --- | --- | --- | --- | --- | --- |
| B–O | 42 | 1.428 | 0.0040 | 0.0025 | 0.0027 | 1.350 to 1.520 | 0.0021 to 0.0038 |
| Mg–O | 6 | 2.122 | 0.0012 | 0.0045 | 0.0092 | 2.077 to 2.176 | 0.0055 to 0.0170 |
| Hg–O | 12 | 2.336 | 0.0067 | 0.0035 | 0.0100 | 2.234 to 2.527 | 0.0059 to 0.0185 |

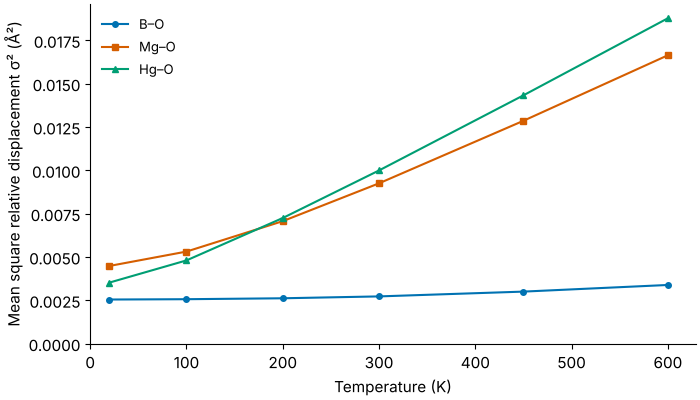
The mean σ² of each kind of near contact in F3. A stiff bond has a small value that rises slowly.

#### Pair distribution

Every pair within 13.5 Å adds a Gaussian of variance σ² at its distance. With ρᵢⱼ(r) the pairs of two elements per Å and per atom, each counted from both of its atoms, ρ the atoms per Å³ and w an element's weight, G(r) = Σ wᵢ·wⱼ·ρᵢⱼ(r)/(⟨w⟩²·r) − 4πr·ρ. Here ρ = 1/9.369. For X-rays w is taken as the atomic number, and for neutrons it is the natural element's scattering length in pymatgen's table. At 300 K, in 1/Å²:

| r (Å) | X-rays | neutrons |
| --- | --- | --- |
| 1.20 | −1.61 | −1.60 |
| 1.30 | −0.90 | 0.49 |
| 1.40 | 0.72 | 4.95 |
| 1.50 | −0.50 | 1.96 |
| 1.60 | −1.81 | −1.26 |
| 1.70 | −2.27 | −2.26 |
| 1.80 | −2.41 | −2.41 |
| 1.90 | −2.51 | −2.51 |
| 2.00 | −2.38 | −2.38 |
| 2.10 | −1.64 | −1.97 |
| 2.20 | 0.74 | −1.11 |
| 2.30 | 4.01 | 2.22 |
| 2.40 | 3.77 | 4.83 |
| 2.50 | −0.62 | −0.03 |
| 2.60 | −2.24 | −1.50 |
| 2.70 | −2.38 | −2.05 |
| 2.80 | −1.18 | −1.62 |
| 2.90 | 1.39 | 0.66 |
| 3.00 | 2.78 | 2.60 |
| 3.10 | 2.44 | 2.67 |
| 3.20 | 1.44 | 1.15 |
| 3.30 | −0.07 | −0.37 |
| 3.40 | −1.90 | −1.48 |
| 3.50 | −3.10 | −1.90 |
| 3.60 | −3.29 | −1.57 |
| 3.70 | −2.77 | −0.53 |
| 3.80 | −2.29 | −0.60 |
| 3.90 | −1.11 | −0.82 |
| 4.00 | 1.84 | 0.54 |
| 4.10 | 4.21 | 1.74 |
| 4.20 | 3.77 | 1.48 |
| 4.30 | 3.11 | 1.86 |
| 4.40 | 3.93 | 3.11 |
| 4.50 | 3.00 | 0.95 |
| 4.60 | 0.79 | −0.90 |
| 4.70 | −1.59 | −1.08 |
| 4.80 | −3.15 | −1.19 |
| 4.90 | −3.37 | −0.79 |
| 5.00 | −3.05 | 0.02 |
| 5.10 | −2.66 | 0.39 |
| 5.20 | −1.54 | 0.96 |
| 5.30 | 0.30 | 2.13 |
| 5.40 | 0.86 | 1.26 |
| 5.50 | 0.20 | −0.74 |
| 5.60 | −0.40 | −1.62 |
| 5.70 | −1.00 | −1.46 |
| 5.80 | −2.19 | −1.83 |
| 5.90 | −3.51 | −2.67 |
| 6.00 | −3.69 | −2.64 |
| 6.10 | −2.78 | −1.97 |
| 6.20 | −1.70 | −1.16 |
| 6.30 | −0.27 | 0.21 |
| 6.40 | 0.95 | 1.46 |
| 6.50 | 0.39 | 1.09 |
| 6.60 | −0.34 | 1.13 |
| 6.70 | −0.26 | 1.28 |
| 6.80 | 0.36 | 0.85 |
| 6.90 | 1.40 | 0.73 |
| 7.00 | 2.38 | 0.89 |
| 7.10 | 3.65 | 1.34 |
| 7.20 | 3.93 | 1.26 |
| 7.30 | 1.97 | 0.73 |
| 7.40 | 0.36 | 0.66 |
| 7.50 | 1.84 | 1.20 |
| 7.60 | 3.45 | 1.14 |
| 7.70 | 1.16 | −1.21 |
| 7.80 | −1.59 | −2.53 |
| 7.90 | −1.77 | −1.50 |
| 8.00 | −0.99 | −0.27 |

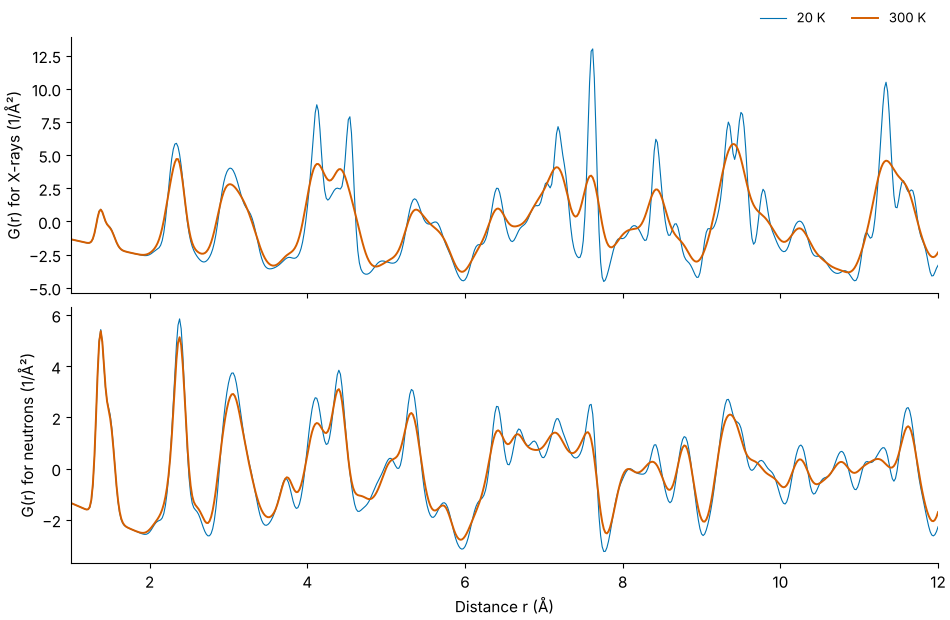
The reduced pair distribution function of F3 at 20 and 300 K, weighted for X-rays and for neutrons. The peaks' widths come from harmonic vibration alone, with no instrument's blur.

#### Kinetic energies and isotopes

An atom's kinetic energy K is half of its share of every mode's energy, and its mean force constant is its mass times its mean square angular frequency. K exceeds the classical 3kT/2 by an amount that, when hot, goes as the force constant over the mass, so among one element's sites the stiffest draws the heavy isotopes most. Modes too soft to count elsewhere are given their classical energy here. For a nominal isotope one unit heavier than the element's mean mass m, whether or not it has one, ln β = (K/kT − 3/2)/(m + 1), to first order in the mass. For the first site below at 300 K that is (90.668/25.852 − 1.5)/(10.81 + 1) = 169.96×10⁻³. Between two phases at equilibrium the difference of their 1000 ln β is the vibrational part of the fractionation, per thousand. In the heaviest elements the nucleus's size matters more.

| Element | Atoms | Nearest neighbour (Å) | K at 20 K (meV) | K at 300 K | K at 600 K | Force constant (N/m) | 1000 ln β at 300 K | At 600 K |
| --- | --- | --- | --- | --- | --- | --- | --- | --- |
| B | 1 | 1.363 | 85.414 | 90.668 | 110.779 | 647 | 169.96 | 54.41 |
| B | 1 | 1.354 | 85.214 | 90.501 | 110.680 | 645 | 169.41 | 54.25 |
| B | 1 | 1.386 | 77.807 | 82.712 | 104.294 | 502 | 143.90 | 43.79 |
| B | 1 | 1.382 | 78.020 | 82.949 | 104.486 | 507 | 144.67 | 44.10 |
| B | 1 | 1.355 | 86.135 | 91.364 | 111.399 | 662 | 172.24 | 55.42 |
| B | 1 | 1.363 | 86.412 | 91.617 | 111.558 | 664 | 173.07 | 55.68 |
| B | 1 | 1.396 | 78.471 | 83.320 | 104.679 | 509 | 145.89 | 44.42 |
| B | 1 | 1.375 | 78.366 | 83.205 | 104.642 | 510 | 145.51 | 44.36 |
| B | 1 | 1.361 | 86.233 | 91.488 | 111.474 | 663 | 172.64 | 55.55 |
| B | 1 | 1.350 | 85.985 | 91.254 | 111.323 | 660 | 171.88 | 55.30 |
| B | 1 | 1.373 | 78.354 | 83.228 | 104.677 | 511 | 145.59 | 44.41 |
| B | 1 | 1.397 | 78.015 | 82.919 | 104.414 | 504 | 144.58 | 43.98 |
| O | 1 | 1.363 | 53.499 | 65.063 | 93.432 | 442 | 59.81 | 18.06 |
| O | 1 | 1.377 | 52.219 | 63.863 | 92.487 | 412 | 57.08 | 16.99 |
| O | 1 | 1.369 | 54.464 | 65.442 | 93.516 | 442 | 60.68 | 18.16 |
| O | 1 | 1.379 | 54.683 | 65.534 | 93.516 | 440 | 60.88 | 18.16 |
| O | 1 | 1.382 | 52.803 | 64.083 | 92.582 | 414 | 57.58 | 17.10 |
| O | 1 | 1.354 | 53.229 | 65.068 | 93.499 | 445 | 59.82 | 18.14 |
| O | 1 | 1.382 | 52.993 | 65.757 | 94.137 | 467 | 61.39 | 18.87 |
| O | 1 | 1.389 | 54.849 | 64.822 | 92.837 | 417 | 59.26 | 17.39 |
| O | 1 | 1.355 | 55.511 | 66.174 | 94.017 | 457 | 62.34 | 18.73 |
| O | 1 | 1.380 | 52.772 | 63.882 | 92.381 | 407 | 57.13 | 16.87 |
| O | 1 | 1.366 | 54.429 | 65.221 | 93.338 | 436 | 60.17 | 17.96 |
| O | 1 | 1.370 | 54.814 | 65.069 | 93.117 | 428 | 59.83 | 17.70 |
| O | 1 | 1.363 | 54.671 | 65.295 | 93.349 | 436 | 60.34 | 17.97 |
| O | 1 | 1.373 | 48.940 | 64.828 | 93.992 | 471 | 59.28 | 18.70 |
| O | 1 | 1.361 | 54.514 | 65.447 | 93.538 | 443 | 60.69 | 18.18 |
| O | 1 | 1.384 | 54.688 | 64.891 | 92.932 | 421 | 59.42 | 17.49 |
| O | 1 | 1.368 | 53.731 | 64.706 | 93.011 | 427 | 59.00 | 17.58 |
| O | 1 | 1.388 | 53.417 | 64.170 | 92.493 | 409 | 57.78 | 16.99 |
| O | 1 | 1.350 | 53.451 | 65.389 | 93.731 | 453 | 60.56 | 18.40 |
| O | 1 | 1.396 | 54.433 | 64.400 | 92.533 | 408 | 58.30 | 17.04 |
| O | 1 | 1.386 | 52.680 | 65.437 | 93.917 | 460 | 60.66 | 18.62 |
| Mg | 1 | 2.077 | 27.606 | 45.690 | 81.187 | 143 | 10.57 | 2.78 |
| Hg | 1 | 2.278 | 9.226 | 39.799 | 78.085 | 171 | 0.20 | 0.05 |
| Hg | 1 | 2.234 | 8.733 | 39.717 | 78.043 | 158 | 0.18 | 0.05 |

### Limits

As a test, six supercells were drawn from the harmonic phonons' own distribution of displacements, with zero-point motion. This is the rms force that the harmonic constants miss in them, as a share of the whole, at the first of 100, 300 and 600 K where it passes 40%. The test's supercell is smaller than the phonons', and has harmonic constants of its own. A large share need not shift an element's mean frequency much.

| T (K) | All atoms of F3 | B | O | Mg | Hg |
| --- | --- | --- | --- | --- | --- |
| 600 | 39% | 32% | 43% | 48% | 47% |

The motion is harmonic, so the peaks are symmetric. These values have no error bar of their own. With the force constants interpolated between the supercell's own wave vectors, F3 has imaginary modes down to 0.43i THz, which are left out of any sum that meets them. At q = (0, 0, 1/2) in the conventional cell's reciprocal axes, interpolation gives 0.43i THz, and a supercell that holds that wave vector gives 0.36i THz. So the structure may distort when cold, and values that hang on the lowest modes are unsure. For Mg in F3 48% of the rms force isn't harmonic at 600 K, so that element's motion is rough from there. No separate long-range electric term is added to the phonons, so the splitting of longitudinal from transverse optical modes is missing at Γ and rough near it. Neutrons are strongly absorbed by natural B and Hg, and that absorption is left out.

## Optical properties of MgHg2B12O21 in polymorph F3

Values are for ordering F3-1 (P1) alone. It stands for 100% of this polymorph's weight at 300 K, which includes any orderings that have no DFT of their own.

#### Set-up

The cell has 36 atoms, and these vectors in Å, which fix the axes x, y and z and all fractional coordinates: a₁ = (7.1932, -0.0073, -0.0065); a₂ = (2.6670, 7.1057, -0.0038); a₃ = (1.3638, 3.5243, 6.6193). The ground state is that of r²SCAN+rVV10 in VASP, at 600 eV on a 3×3×3 mesh, with 204 valence electrons.

```
       N       E                     dE             d eps       ncg     rms          rms(c)
DAV:   1    -0.394934127113E+03   -0.39493E+03   -0.67491E+00  5152   0.180E+01    0.236E+00
DAV:   2    -0.394883515009E+03    0.50612E-01   -0.24157E-01  5856   0.312E+00    0.148E+00
DAV:   3    -0.394880522952E+03    0.29921E-02   -0.91106E-02  5720   0.150E+00    0.535E-01
DAV:   4    -0.394880026499E+03    0.49645E-03   -0.10313E-02  5888   0.755E-01    0.294E-01
DAV:   5    -0.394880236943E+03   -0.21044E-03   -0.12703E-03  5464   0.193E-01    0.482E-02
DAV:   6    -0.394880252934E+03   -0.15991E-04   -0.13924E-04  5600   0.794E-02    0.375E-02
DAV:   7    -0.394880265502E+03   -0.12567E-04   -0.17551E-05  3048   0.279E-02    0.225E-02
DAV:   8    -0.394880270049E+03   -0.45469E-05   -0.87474E-06  2912   0.215E-02
   1 F= -.39488027E+03 E0= -.39488027E+03  d E =-.149146E-23
```

Its density was then held while many empty bands were found on other meshes. ε₂ is the sum of the squared dipoles of all the vertical transitions at each energy, integrated by tetrahedra, and ε₁ follows from it by the Kramers–Kronig relation. This treats electrons and holes as independent, so it has no excitons, no local fields and no transitions that need a phonon. These are the optical run's main settings.

```
ENCUT = 600
NBANDS = 210
ISMEAR = -5
SIGMA = 0.03
METAGGA = R2SCAN
LUSE_VDW = True
BPARAM = 11.95
CPARAM = 0.0093
ICHARG = 11
LOPTICS = True
OMEGAMAX = 120
NEDOS = 12001
CSHIFT = 1e-06
```

#### Convergence

On the 3×4×3 mesh VASP's real part begins with the static tensor:

```
  frequency dependent      REAL DIELECTRIC FUNCTION (independent particle, no local field effects) density-density
     E(ev)        X           Y           Z          XY          YZ          ZX
    0.000000    2.881884    3.027965    2.986007    0.026105    0.044109   -0.026869
```

On the 4×5×4 mesh VASP's real part begins with the static tensor:

```
  frequency dependent      REAL DIELECTRIC FUNCTION (independent particle, no local field effects) density-density
     E(ev)        X           Y           Z          XY          YZ          ZX
    0.000000    2.901287    3.044232    3.001232    0.024374    0.044234   -0.026583
```

| Mesh | Distinct points | Bands | Complete to (eV) | Least direct gap (eV) | ε₁(0) along x | Along y | Along z | Mean |
| --- | --- | --- | --- | --- | --- | --- | --- | --- |
| 3×4×3 | 19 | 216 | 25.62 | 3.406 | 2.882 | 3.028 | 2.986 | 2.965 |
| 4×5×4 | 42 | 224 | 26.93 | 3.406 | 2.901 | 3.044 | 3.001 | 2.982 |

A run is complete up to its top band's lowest level, measured from the valence top. VASP rounds the number of bands up to suit its processors, so two meshes can have unlike numbers. The finer mesh is the one used from here on. As a check, the static limit was also summed directly from the dipoles at the mesh's points, as ε = 1 + (8π e²/V) Σ w r²/ΔE, where r² is the squared dipole as a mean over x, y and z, with e² = 14.400 eV Å, V = 338.56 Å³ and w each point's weight with its spins. That gives 2.983, against 2.982 from VASP. Up to 23 eV, where both runs are complete, this sum is 2.819 on the coarser mesh and 2.819 on the finer. The table shows how this sum and the oscillator strengths build up with the transitions' energy.

| Up to (eV) | ε₁(0) so far | Electrons' worth of strength |
| --- | --- | --- |
| 4 | 1.011 | 0.04 |
| 5 | 1.089 | 0.43 |
| 6 | 1.184 | 1.14 |
| 7 | 1.254 | 1.87 |
| 8 | 1.352 | 3.24 |
| 9 | 1.504 | 5.94 |
| 10 | 1.658 | 9.37 |
| 11 | 1.785 | 12.78 |
| 12 | 1.895 | 16.37 |
| 14 | 2.137 | 26.45 |
| 16 | 2.367 | 39.11 |
| 18 | 2.536 | 51.03 |
| 20 | 2.680 | 63.78 |
| 22 | 2.782 | 74.70 |
| 24 | 2.850 | 83.50 |
| 26 | 2.900 | 91.17 |
| 28 | 2.937 | 97.71 |
| 30 | 2.958 | 102.00 |
| all | 2.983 | 110.31 |

A complete set of bands would give about the cell's 204 electrons, so 94 are missing, all in transitions above 26.93 eV. One electron's strength at the energy ΔE adds (4π e² ħ²/mV)/ΔE² = 4.07 eV²/ΔE² to the static permittivity. So the permittivity here is too low, by at most 94 × 4.07/26.93² = 0.53, and by less as far as those transitions lie higher.

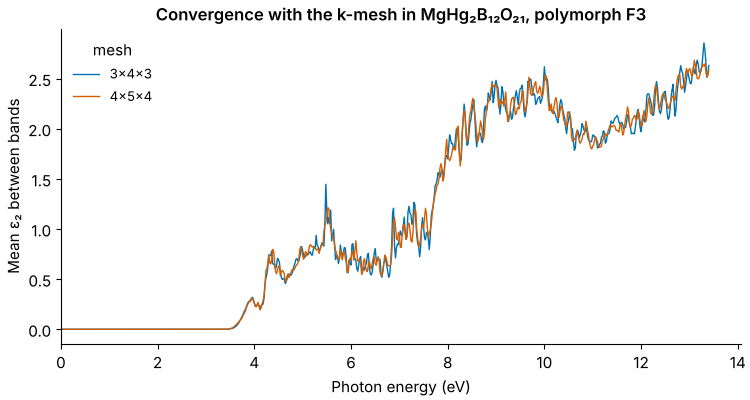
The mean ε₂ of transitions between bands on each k-mesh, as calculated, with no shift and no further smoothing.

#### The gap

The band edges were sought on the finer mesh and in a further run at the held density, at Γ and at the band edges' own points. These are VASP's levels in eV round the gap, where the edges and the least direct gap lie.

```
 k-point     2 :       0.5000    0.0000    0.0000
  band No.  band energies     occupation
    101       2.4070      2.00000
    102       2.5107      2.00000
    103       6.1556      0.00000
    104       6.8238      0.00000
 k-point     1 :       0.0000    0.0000    0.0000
  band No.  band energies     occupation
    101       2.3182      2.00000
    102       2.4450      2.00000
    103       5.8509      0.00000
    104       6.7948      0.00000
```

So r²SCAN+rVV10 has the valence top at (0.5, 0, 0) and the conduction bottom at Γ, and its gap is 5.8509 − 2.5107 = 3.340 eV. The least direct gap is 3.406 eV, at Γ.

A semilocal functional tends to make gaps too narrow, so the levels were calculated again in the hybrid HSE06. A gap needs fewer k-points than a spectrum does. It was run at 500 eV on a 2×2×2 mesh, with the band edges' own points added at no weight where the mesh lacks them. r²SCAN was run first with the same settings and no rVV10, to give the starting orbitals and a gap to compare with.

```
 k-point     2 :       0.5000    0.0000    0.0000
  band No.  band energies     occupation
    101       2.4199      2.00000
    102       2.5233      2.00000
    103       6.1831      0.00000
    104       6.8437      0.00000
 k-point     1 :       0.0000    0.0000    0.0000
  band No.  band energies     occupation
    101       2.3324      2.00000
    102       2.4576      2.00000
    103       5.8923      0.00000
    104       6.8147      0.00000
```

Its gap is 5.8923 − 2.5233 = 3.369 eV, and its least direct gap among these few points 3.435 eV. The hybrid then took these settings and cycles.

```
ENCUT = 500
NBANDS = 110
GGA = PE
LHFCALC = True
HFSCREEN = 0.20787
PRECFOCK = Fast
```

```
       N       E                     dE             d eps       ncg     rms          rms(c)
DAV:   1    -0.320602223206E+03   -0.32060E+03   -0.25062E+00  1930   0.846E+00    0.137E+00
DAV:   2    -0.320618634103E+03   -0.16411E-01   -0.15825E-01  2594   0.238E+00    0.140E+00
DAV:   3    -0.320609471541E+03    0.91626E-02   -0.24048E-02  2416   0.909E-01    0.978E-01
DAV:   4    -0.320607056519E+03    0.24150E-02   -0.96813E-03  2402   0.543E-01    0.729E-01
DAV:   5    -0.320606253460E+03    0.80306E-03   -0.15613E-03  1236   0.250E-01    0.541E-01
DAV:   6    -0.320605866876E+03    0.38658E-03   -0.12941E-03  1170   0.182E-01    0.420E-01
DAV:   7    -0.320605698931E+03    0.16794E-03   -0.51053E-04  1000   0.178E-01
   1 F= -.32060570E+03 E0= -.32060570E+03  d E =-.123587E-75
```

These are its levels at every point that was run.

```
 k-point     1 :       0.0000    0.0000    0.0000
  band No.  band energies     occupation
    101       1.4661      2.00000
    102       1.5978      2.00000
    103       6.2792      0.00000
    104       7.2782      0.00000
 k-point     2 :       0.5000    0.0000    0.0000
  band No.  band energies     occupation
    101       1.5577      2.00000
    102       1.6761      2.00000
    103       6.5919      0.00000
    104       7.3060      0.00000
 k-point     3 :       0.0000    0.5000    0.0000
  band No.  band energies     occupation
    101       1.5337      2.00000
    102       1.5662      2.00000
    103       6.8151      0.00000
    104       7.0328      0.00000
 k-point     4 :       0.5000    0.5000    0.0000
  band No.  band energies     occupation
    101       1.4733      2.00000
    102       1.5650      2.00000
    103       6.8297      0.00000
    104       7.0855      0.00000
 k-point     5 :       0.0000    0.0000    0.5000
  band No.  band energies     occupation
    101       1.5179      2.00000
    102       1.5953      2.00000
    103       6.6314      0.00000
    104       7.0913      0.00000
 k-point     6 :       0.5000    0.0000    0.5000
  band No.  band energies     occupation
    101       1.4567      2.00000
    102       1.6383      2.00000
    103       6.7397      0.00000
    104       7.1829      0.00000
 k-point     7 :       0.0000    0.5000    0.5000
  band No.  band energies     occupation
    101       1.5349      2.00000
    102       1.6451      2.00000
    103       6.7540      0.00000
    104       7.1789      0.00000
 k-point     8 :       0.5000    0.5000    0.5000
  band No.  band energies     occupation
    101       1.4541      2.00000
    102       1.5498      2.00000
    103       6.7463      0.00000
    104       7.1493      0.00000
```

The valence top lies at (0.5, 0, 0) and the conduction bottom at Γ, so the gap is 6.2792 − 1.6761 = 4.603 eV. Among these points the least direct gap is 4.681 eV, at Γ. At the same settings the hybrid thus changes the gap by +1.234 eV. Those settings, with no rVV10, a lower cutoff and fewer points, take the gap from r²SCAN+rVV10's 3.340 to 3.369 eV, which no error bar here covers. Against the gap of the spectrum's own bands, HSE06's lies 4.6031 − 3.3402 = 1.2629 eV higher. Moving all their empty levels up by that puts their least direct gap at 3.406 + 1.263 = 4.67 eV.

For an error bar both were run again on a 1×2×1 mesh. First r²SCAN, then HSE06:

```
 k-point     3 :       0.5000    0.0000    0.0000
  band No.  band energies     occupation
    101       2.4231      2.00000
    102       2.5264      2.00000
    103       6.1880      0.00000
    104       6.8482      0.00000
 k-point     1 :       0.0000    0.0000    0.0000
  band No.  band energies     occupation
    101       2.3349      2.00000
    102       2.4600      2.00000
    103       5.8968      0.00000
    104       6.8193      0.00000
```

```
 k-point     3 :       0.5000    0.0000    0.0000
  band No.  band energies     occupation
    101       1.5798      2.00000
    102       1.6934      2.00000
    103       6.5905      0.00000
    104       7.3016      0.00000
 k-point     1 :       0.0000    0.0000    0.0000
  band No.  band energies     occupation
    101       1.4492      2.00000
    102       1.5829      2.00000
    103       6.3062      0.00000
    104       7.2990      0.00000
```

Here the gaps are 5.8968 − 2.5264 = 3.370 eV and 6.3062 − 1.6934 = 4.613 eV, so the hybrid's change is +1.242 eV. HSE06's gaps on the two meshes differ by |4.6031 − 4.6128| = 0.0097 eV.

Heavy atoms' orbitals make up part of the band edges, so r²SCAN was also run with spinors and spin–orbit coupling, self-consistently on a 2×2×2 mesh with the band edges' own points added. Without the coupling it gave edges that are already printed above. These are the edges with it, where each level holds one electron.

```
 k-point     2 :       0.5000    0.0000    0.0000
  band No.  band energies     occupation
    201       2.4316      1.00000
    202       2.4316      1.00000
    203       2.5410      1.00000
    204       2.5410      1.00000
    205       6.1791      0.00000
    206       6.1791      0.00000
    207       6.8377      0.00000
    208       6.8377      0.00000
 k-point     1 :       0.0000    0.0000    0.0000
  band No.  band energies     occupation
    201       2.3367      1.00000
    202       2.3367      1.00000
    203       2.4708      1.00000
    204       2.4708      1.00000
    205       5.8894      0.00000
    206       5.8894      0.00000
    207       6.8086      0.00000
    208       6.8086      0.00000
```

The gap goes from 5.8923 − 2.5233 = 3.369 eV to 5.8894 − 2.5410 = 3.348 eV, a change of -0.021 eV. Added to HSE06's gap, that gives 4.58 eV. The spectrum below leaves the coupling out.

#### Which transitions are allowed

A transition's oscillator strength along an axis is f = ΔE |r|² / (ħ²/2m), with r the dipole between its two states, read from VASP's file WAVEDER. It is added up over degenerate levels, for one spin. ħ²/2m is 3.810 eV Å². Here and below, physical constants are CODATA's. V1 is the highest filled band and C1 the lowest empty one. Here a transition counts as allowed if f reaches 0.05 along some axis, as forbidden if it stays under 0.001, and as weak in between. These are the lowest at the points of the further run, among those from at most the 11 highest filled bands to at most the 7 lowest empty ones, with r²SCAN+rVV10's own energies.

At Γ:

| ΔE (eV) | From | To | r² along x, y, z (Å²) | f along x | f along y | f along z | Kind |
| --- | --- | --- | --- | --- | --- | --- | --- |
| 3.406 | V1 (O p 90%) | C1 (Hg s 47%, O p 28% and O s 15%) | 0.0007, 0.0260, 0.0049 | 0.0006 | 0.0233 | 0.0044 | weak |
| 3.533 | V2 (O p 96%) | C1 (Hg s 47%, O p 28% and O s 15%) | 0.0133, 0.0131, 0.0143 | 0.0123 | 0.0121 | 0.0132 | weak |
| 3.633 | V3 (O p 90%) | C1 (Hg s 47%, O p 28% and O s 15%) | 0.0001, 0.0035, 0.0140 | 0.0001 | 0.0033 | 0.0133 | weak |
| 3.686 | V4 (O p 93%) | C1 (Hg s 47%, O p 28% and O s 15%) | 0.0000, 0.0072, 0.0000 | 0.0000 | 0.0070 | 0.0000 | weak |
| 3.743 | V5 (O p 88%) | C1 (Hg s 47%, O p 28% and O s 15%) | 0.0023, 0.0363, 0.0176 | 0.0022 | 0.0356 | 0.0173 | weak |
| 4.044 | V6 (O p 78% and Hg d 17%) | C1 (Hg s 47%, O p 28% and O s 15%) | 0.0002, 0.0001, 0.0042 | 0.0003 | 0.0001 | 0.0045 | weak |
| 4.170 | V7 (O p 81% and Hg d 12%) | C1 (Hg s 47%, O p 28% and O s 15%) | 0.0074, 0.0002, 0.0001 | 0.0081 | 0.0002 | 0.0001 | weak |
| 4.303 | V8 (O p 82% and Hg d 10%) | C1 (Hg s 47%, O p 28% and O s 15%) | 0.0015, 0.0002, 0.0005 | 0.0017 | 0.0003 | 0.0006 | weak |
| 4.314 | V9 (O p 78% and Hg d 16%) | C1 (Hg s 47%, O p 28% and O s 15%) | 0.0030, 0.0703, 0.0003 | 0.0034 | 0.0796 | 0.0004 | allowed |
| 4.350 | V1 (O p 90%) | C2 (Hg s 55% and O p 35%) | 0.0000, 0.0022, 0.0001 | 0.0000 | 0.0025 | 0.0001 | weak |
| 4.477 | V2 (O p 96%) | C2 (Hg s 55% and O p 35%) | 0.0033, 0.0001, 0.0002 | 0.0039 | 0.0001 | 0.0002 | weak |
| 4.482 | V10 (O p 87%) | C1 (Hg s 47%, O p 28% and O s 15%) | 0.0030, 0.0702, 0.0024 | 0.0036 | 0.0826 | 0.0029 | allowed |

At (0.5, 0, 0):

| ΔE (eV) | From | To | r² along x, y, z (Å²) | f along x | f along y | f along z | Kind |
| --- | --- | --- | --- | --- | --- | --- | --- |
| 3.645 | V1 (O p 88% and Hg d 11%) | C1 (Hg s 48% and O p 31%) | 0.0004, 0.0009, 0.0000 | 0.0004 | 0.0009 | 0.0000 | forbidden |
| 3.749 | V2 (O p 91%) | C1 (Hg s 48% and O p 31%) | 0.0000, 0.0009, 0.0074 | 0.0000 | 0.0009 | 0.0073 | weak |
| 3.860 | V3 (O p 87% and Hg d 10%) | C1 (Hg s 48% and O p 31%) | 0.0004, 0.0007, 0.0030 | 0.0004 | 0.0007 | 0.0030 | weak |
| 3.975 | V4 (O p 92%) | C1 (Hg s 48% and O p 31%) | 0.0005, 0.0007, 0.0026 | 0.0005 | 0.0007 | 0.0027 | weak |
| 4.258 | V5 (O p 80% and Hg d 15%) | C1 (Hg s 48% and O p 31%) | 0.0702, 0.0134, 0.0214 | 0.0784 | 0.0149 | 0.0239 | allowed |
| 4.313 | V1 (O p 88% and Hg d 11%) | C2 (Hg s 55% and O p 36%) | 0.0000, 0.0046, 0.0000 | 0.0000 | 0.0052 | 0.0000 | weak |
| 4.359 | V6 (O p 85% and Hg d 11%) | C1 (Hg s 48% and O p 31%) | 0.0000, 0.0653, 0.0018 | 0.0000 | 0.0748 | 0.0020 | allowed |
| 4.389 | V7 (O p 93%) | C1 (Hg s 48% and O p 31%) | 0.0109, 0.0059, 0.0073 | 0.0125 | 0.0068 | 0.0084 | weak |
| 4.417 | V2 (O p 91%) | C2 (Hg s 55% and O p 36%) | 0.0260, 0.0039, 0.0051 | 0.0301 | 0.0045 | 0.0060 | weak |
| 4.529 | V3 (O p 87% and Hg d 10%) | C2 (Hg s 55% and O p 36%) | 0.0090, 0.0006, 0.0005 | 0.0107 | 0.0007 | 0.0006 | weak |
| 4.607 | V8 (O p 83% and Hg d 11%) | C1 (Hg s 48% and O p 31%) | 0.0001, 0.0081, 0.0054 | 0.0002 | 0.0098 | 0.0065 | weak |
| 4.644 | V4 (O p 92%) | C2 (Hg s 55% and O p 36%) | 0.0475, 0.0013, 0.0148 | 0.0579 | 0.0016 | 0.0180 | allowed |

The lowest transition, at Γ, goes from O p 90% to Hg s 47%, O p 28% and O s 15%. It is weak, with f = 0.023 along y. The lowest allowed one at the points listed lies 0.852 eV higher, at (0.5, 0, 0).

#### The spectrum

These are rows of VASP's imaginary part, every 0.1 eV and then every 0.5, on the 4×5×4 mesh, from just under the gap, before any shift.

```
  frequency dependent IMAGINARY DIELECTRIC FUNCTION (independent particle, no local field effects) density-density
     E(ev)      X         Y         Z        XY        YZ        ZX
    3.200000    0.000000    0.000000    0.000000    0.000000    0.000000    0.000000
    3.300000    0.000000    0.000000    0.000000    0.000000    0.000000    0.000000
    3.400000    0.000000    0.000000    0.000000    0.000000    0.000000    0.000000
    3.500000    0.001216    0.014062    0.002408   -0.002552   -0.004632    0.000397
    3.600000    0.018603    0.066709    0.017423   -0.010555   -0.010932    0.007010
    3.700000    0.076868    0.112751    0.061304   -0.021103    0.001875    0.025258
    3.800000    0.213204    0.170830    0.108709   -0.060755    0.000996    0.043942
    3.900000    0.397473    0.278247    0.154869   -0.131058   -0.003105    0.048110
    4.000000    0.367552    0.258341    0.146869   -0.111478    0.012556   -0.002038
    4.100000    0.211992    0.284943    0.170899   -0.073251    0.052255   -0.023998
    4.200000    0.394388    0.386847    0.170675   -0.174192    0.024227   -0.105276
    4.300000    1.152717    0.898910    0.275658   -0.618406    0.163588   -0.228902
    4.400000    1.434862    0.657422    0.261986   -0.556516    0.032187   -0.058065
    4.500000    1.017074    0.596318    0.271157   -0.372074   -0.053061    0.005437
    4.600000    0.887700    0.446809    0.397622   -0.261015    0.006049   -0.075221
    4.700000    0.685846    0.591872    0.453343   -0.076305    0.070374    0.044223
    4.800000    0.478512    0.628506    0.699430    0.067627    0.093045    0.077021
    4.900000    0.469815    0.731072    0.765189    0.103962    0.059096    0.067606
    5.000000    0.627056    0.745636    0.803025    0.089947    0.089613    0.095356
    5.100000    0.364805    0.941339    0.875913    0.148110    0.246330    0.003987
    5.200000    0.417799    1.084400    0.951629    0.117622    0.332918    0.018125
    5.300000    0.548906    1.100284    0.763126    0.131351    0.205032    0.052669
    5.400000    0.453423    1.237095    0.849324    0.136288    0.127302   -0.035660
    5.500000    0.791764    1.455701    1.216417    0.424912   -0.048964   -0.228281
    5.600000    0.698726    1.063175    1.094803    0.155257   -0.045731   -0.152600
    5.700000    0.571023    0.830705    0.892319    0.064712    0.094071   -0.061694
    5.800000    0.643747    0.824497    0.773022    0.038960    0.139722   -0.026832
    5.900000    0.575747    0.801740    0.681161   -0.031869    0.124021   -0.008116
    6.000000    0.592321    0.676722    0.782059   -0.014848    0.143671   -0.008249
    6.100000    0.826060    0.925018    0.938664    0.001066    0.208561   -0.148776
    6.200000    0.547471    0.859624    0.618550    0.027436    0.152099   -0.062446
    6.300000    0.598315    0.820426    0.511768    0.121949    0.082851   -0.039809
    6.400000    0.700976    0.674194    0.533833    0.079324    0.058476   -0.063886
    6.500000    0.804644    0.646321    0.522403    0.018433    0.097794   -0.104613
    6.600000    0.744532    0.561916    0.418976    0.015476    0.052415   -0.107767
    6.700000    1.139203    0.644503    0.461287   -0.095102    0.078438   -0.058710
    6.800000    0.871466    0.427646    0.594650   -0.123852    0.082679   -0.015001
    6.900000    1.837351    0.734105    0.828839   -0.188008    0.296267   -0.091097
    7.000000    1.140731    0.832816    0.864904   -0.166588    0.206154   -0.139558
    7.100000    0.908097    1.095594    1.105556   -0.081589    0.174659   -0.064581
    7.200000    0.909747    1.091902    1.176675   -0.282577    0.304544   -0.173270
    7.300000    1.046240    1.389092    1.059274   -0.305932    0.118253    0.088184
    7.400000    0.737574    0.971872    0.691725   -0.153816    0.154725   -0.025939
    7.500000    1.065017    1.174482    0.775029   -0.266441    0.259840   -0.142213
    7.600000    0.845135    1.033991    0.808992   -0.137460    0.133936   -0.140071
    7.700000    1.294746    1.443350    1.012192   -0.096424    0.242696   -0.177602
    7.800000    1.568947    1.547132    1.204275   -0.199853    0.312236   -0.294289
    7.900000    1.677774    1.527135    1.169287   -0.068590    0.271432   -0.165237
    8.000000    2.005188    1.773308    1.368259   -0.183313    0.263614   -0.194315
    8.100000    2.205899    1.807715    1.351668   -0.319374    0.123190   -0.260378
    8.200000    2.331205    2.170758    1.543463   -0.260531    0.062906   -0.290309
    8.300000    2.161413    2.060116    1.692227    0.019234   -0.028877   -0.102807
    8.400000    2.183954    1.827324    1.581886   -0.115631   -0.078137    0.057915
    8.500000    2.474690    2.000880    2.253009   -0.220708   -0.049170   -0.080820
    8.600000    2.123461    1.671447    1.983162   -0.083718   -0.016322    0.010168
    8.700000    1.848538    2.025074    2.293973   -0.004200   -0.093034   -0.058682
    8.800000    1.758610    2.162578    2.595471   -0.013478   -0.054294   -0.065071
    8.900000    1.881790    2.613157    2.715968    0.238234    0.090695    0.015293
    9.000000    1.897706    2.576073    2.840550    0.314447    0.215417   -0.007564
    9.100000    1.875669    2.225560    2.689782    0.080687    0.201389   -0.115119
    9.200000    1.704993    2.735200    2.728996    0.209035   -0.128187   -0.214502
    9.300000    1.664506    2.494186    2.550199    0.197497    0.170826   -0.130055
    9.400000    1.717883    2.272754    2.413961    0.383696   -0.035721   -0.008110
    9.500000    1.947428    2.266833    2.565619    0.344503   -0.220371   -0.000960
    9.600000    2.106403    2.094593    2.256814    0.281551   -0.181299   -0.125762
    9.700000    2.201506    2.436984    2.545092    0.140775   -0.187608    0.051005
    9.800000    2.298607    2.537761    2.484581    0.160753   -0.059482    0.066777
    9.900000    2.239234    2.712577    2.301478    0.162930   -0.092548    0.024569
   10.000000    2.443971    2.657449    2.340599   -0.039925   -0.202162   -0.007845
   10.100000    2.230258    2.175990    2.116382   -0.050093   -0.216536   -0.072576
   10.200000    2.373007    2.071227    2.210407   -0.050391   -0.089283   -0.131396
   10.300000    2.267088    1.902880    2.168983   -0.127574   -0.035890   -0.133897
   10.400000    2.307033    1.891415    2.050773   -0.100051   -0.019521   -0.164785
   10.500000    2.186987    2.088303    2.229359    0.083479   -0.125414   -0.147183
   10.600000    2.070677    1.711915    1.888990   -0.079947   -0.090683    0.001041
   10.700000    2.255233    1.593836    1.920915   -0.037009   -0.079932    0.160348
   10.800000    2.349474    1.668536    1.841228   -0.249049   -0.105123    0.158202
   10.900000    2.324015    1.748649    1.828200   -0.314429   -0.203625    0.217098
   11.000000    2.076796    1.635561    1.777147   -0.178129   -0.225976    0.054391
   11.100000    2.045147    1.743887    1.827681   -0.211488   -0.252334   -0.009436
   11.200000    2.151233    1.735944    1.800441   -0.261267   -0.135961    0.010942
   11.300000    2.344184    1.710495    1.776935   -0.229307   -0.032852    0.043859
   11.400000    2.503561    1.703554    1.835448   -0.247118    0.079735   -0.128251
   11.500000    2.382795    1.635332    1.936310   -0.161396    0.079569   -0.076215
   11.600000    2.325942    1.743932    1.930074   -0.168348    0.057417   -0.131614
   11.700000    2.434420    1.826971    2.189898   -0.205343    0.024451   -0.050867
   11.800000    2.140855    1.863873    2.104790   -0.055439   -0.039375    0.049208
   11.900000    2.169293    1.971476    2.115639   -0.085114   -0.023147    0.091505
   12.000000    2.164030    1.934950    1.952570   -0.141478    0.003420    0.124762
   12.100000    2.142247    2.102442    1.949391   -0.035386   -0.058175    0.128167
   12.200000    2.292773    2.086339    2.045163   -0.018477    0.013856    0.149283
   12.300000    2.479312    2.509764    2.332332   -0.024424    0.008130    0.212086
   12.400000    2.122247    2.395995    2.197276   -0.007669    0.091678    0.038341
   12.500000    2.159117    2.469025    2.237457   -0.050077    0.026699   -0.096046
   12.600000    2.185650    2.333567    2.212259   -0.063003    0.003997   -0.111295
   12.700000    2.144394    2.235629    2.397586    0.065261    0.075011   -0.137811
   12.800000    2.419406    2.620550    2.654496    0.128794    0.044809   -0.038643
   12.900000    2.286756    2.497046    2.546778    0.201564    0.024721   -0.005977
   13.000000    2.525168    2.599571    2.658307    0.243122   -0.003530   -0.014241
   13.100000    2.671231    2.808557    2.638870    0.375948    0.049482   -0.037587
   13.200000    2.530762    2.546240    2.435586    0.210043   -0.061533   -0.058113
   13.300000    2.355895    2.779879    2.714331    0.364498    0.022042   -0.055380
   13.400000    2.360422    2.726953    2.648751    0.165150   -0.003452   -0.042005
   13.500000    2.361113    2.957349    2.769588    0.142509    0.026725    0.043151
   14.000000    2.368733    2.950212    2.899980    0.150260    0.056467    0.162854
   14.500000    2.657742    2.825064    3.022220    0.188885    0.225676    0.153567
   15.000000    2.532736    2.904105    2.820455    0.165677    0.025464   -0.016379
   15.500000    2.299496    2.824476    2.729630    0.299606    0.122558    0.010495
   16.000000    2.214241    2.659184    2.522568    0.251571    0.084356    0.105309
   16.500000    2.035629    2.318045    2.478708    0.239362    0.004557   -0.015452
   17.000000    1.752556    2.283466    2.365689    0.274764   -0.041678    0.025961
   17.500000    1.731988    2.230569    2.456102    0.342252   -0.001176   -0.022722
   18.000000    1.757652    2.311420    2.495074    0.241309   -0.070298    0.022663
   18.500000    1.818392    2.395200    2.463116    0.287745   -0.145283    0.054919
   19.000000    1.819112    2.337471    2.491223    0.199649   -0.085792    0.225729
   19.500000    1.678829    2.180541    2.346254    0.191199   -0.083889    0.052330
   20.000000    1.639936    2.168742    2.294753    0.155631   -0.037079    0.016622
   20.500000    1.572343    2.005205    1.974607    0.055713    0.065733   -0.028746
   21.000000    1.452954    1.794935    1.774015    0.032466    0.005620   -0.000666
   21.500000    1.331725    1.565630    1.629099   -0.027010    0.039509   -0.069210
   22.000000    1.238255    1.436434    1.364393    0.017751   -0.026046   -0.035657
   22.500000    1.263527    1.340847    1.362535   -0.009393   -0.022140   -0.058245
   23.000000    1.113027    1.244653    1.214182    0.011070    0.000862    0.009416
   23.500000    1.111280    1.169684    1.144794    0.053637    0.042044   -0.039667
```

Every transition under 30 eV was moved up by the 1.263 eV that brings the gap to HSE06's, with its dipole kept, and ε₁ was found again. That takes the mean static permittivity from 2.98 to 2.78, with principal values from 2.69 to 2.86.

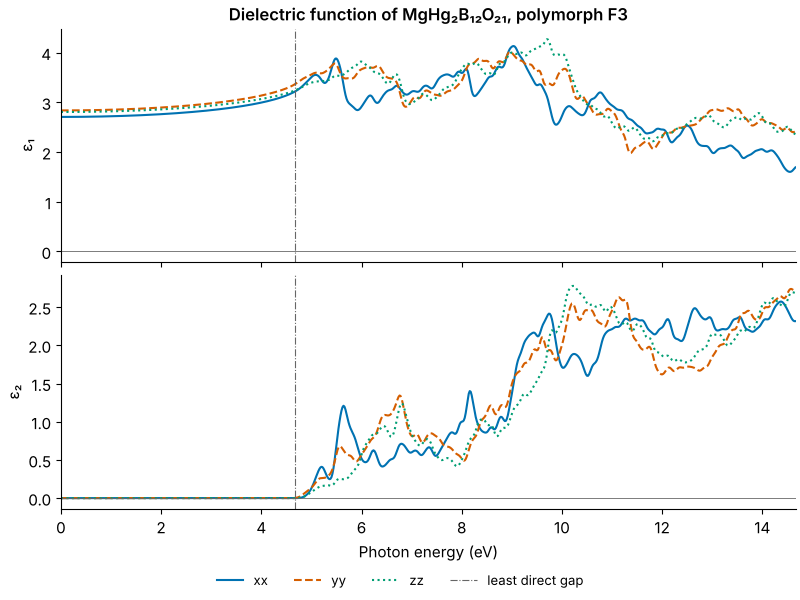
The real (top) and imaginary (bottom) diagonal parts of the dielectric tensor from independent transitions in r²SCAN+rVV10, moved up by 1.26 eV to HSE06's gap, smoothed by 0.05 eV.

The table gives the tensor that results, in the axes above, each value as a mean over 0.02 eV. The complex index is n + ik = √ε, the absorption coefficient is α = 4πk/λ, and the reflectance face on is |(√ε − 1)/(√ε + 1)|². In the table n, k and α are those of the mean of the tensor's diagonal, and R is the mean over its three principal polarisations.

| Energy (eV) | ε₁ xx | ε₁ yy | ε₁ zz | ε₁ xy | ε₁ xz | ε₁ yz | ε₂ xx | ε₂ yy | ε₂ zz | ε₂ xy | ε₂ xz | ε₂ yz | n | k | α (1/µm) | R (%) |
| --- | --- | --- | --- | --- | --- | --- | --- | --- | --- | --- | --- | --- | --- | --- | --- | --- |
| 0.0 | 2.71 | 2.84 | 2.80 | 0.03 | -0.02 | 0.04 | 0.00 | 0.00 | 0.00 | 0.00 | 0.00 | 0.00 | 1.668 | 0.000 | 0.00 | 6.3 |
| 0.5 | 2.71 | 2.84 | 2.81 | 0.03 | -0.02 | 0.04 | 0.00 | 0.00 | 0.00 | 0.00 | 0.00 | 0.00 | 1.669 | 0.000 | 0.00 | 6.3 |
| 1.0 | 2.72 | 2.85 | 2.82 | 0.03 | -0.02 | 0.04 | 0.00 | 0.00 | 0.00 | 0.00 | 0.00 | 0.00 | 1.672 | 0.000 | 0.00 | 6.3 |
| 1.5 | 2.74 | 2.87 | 2.83 | 0.03 | -0.02 | 0.04 | 0.00 | 0.00 | 0.00 | 0.00 | 0.00 | 0.00 | 1.677 | 0.000 | 0.00 | 6.4 |
| 2.0 | 2.76 | 2.89 | 2.86 | 0.02 | -0.02 | 0.04 | 0.00 | 0.00 | 0.00 | 0.00 | 0.00 | 0.00 | 1.685 | 0.000 | 0.00 | 6.5 |
| 2.5 | 2.80 | 2.93 | 2.89 | 0.02 | -0.02 | 0.04 | 0.00 | 0.00 | 0.00 | 0.00 | 0.00 | 0.00 | 1.695 | 0.000 | 0.00 | 6.6 |
| 3.0 | 2.84 | 2.98 | 2.93 | 0.02 | -0.03 | 0.04 | 0.00 | 0.00 | 0.00 | 0.00 | 0.00 | 0.00 | 1.708 | 0.000 | 0.00 | 6.8 |
| 3.5 | 2.91 | 3.04 | 2.99 | 0.02 | -0.03 | 0.05 | 0.00 | 0.00 | 0.00 | 0.00 | 0.00 | 0.00 | 1.726 | 0.000 | 0.00 | 7.1 |
| 3.7 | 2.94 | 3.08 | 3.02 | 0.01 | -0.03 | 0.05 | 0.00 | 0.00 | 0.00 | 0.00 | 0.00 | 0.00 | 1.735 | 0.000 | 0.00 | 7.2 |
| 3.8 | 2.95 | 3.10 | 3.03 | 0.01 | -0.03 | 0.05 | 0.00 | 0.00 | 0.00 | 0.00 | 0.00 | 0.00 | 1.740 | 0.000 | 0.00 | 7.3 |
| 3.9 | 2.97 | 3.11 | 3.05 | 0.01 | -0.03 | 0.05 | 0.00 | 0.00 | 0.00 | 0.00 | 0.00 | 0.00 | 1.745 | 0.000 | 0.00 | 7.4 |
| 4.0 | 2.99 | 3.14 | 3.07 | 0.01 | -0.03 | 0.05 | 0.00 | 0.00 | 0.00 | 0.00 | 0.00 | 0.00 | 1.751 | 0.000 | 0.00 | 7.4 |
| 4.1 | 3.02 | 3.16 | 3.09 | 0.00 | -0.03 | 0.06 | 0.00 | 0.00 | 0.00 | 0.00 | 0.00 | 0.00 | 1.757 | 0.000 | 0.00 | 7.5 |
| 4.2 | 3.04 | 3.18 | 3.11 | 0.00 | -0.03 | 0.06 | 0.00 | 0.00 | 0.00 | 0.00 | 0.00 | 0.00 | 1.764 | 0.000 | 0.00 | 7.6 |
| 4.3 | 3.07 | 3.21 | 3.13 | 0.00 | -0.03 | 0.06 | 0.00 | 0.00 | 0.00 | 0.00 | 0.00 | 0.00 | 1.771 | 0.000 | 0.00 | 7.7 |
| 4.4 | 3.10 | 3.24 | 3.15 | -0.01 | -0.03 | 0.06 | 0.00 | 0.00 | 0.00 | 0.00 | 0.00 | 0.00 | 1.779 | 0.000 | 0.00 | 7.9 |
| 4.5 | 3.14 | 3.28 | 3.18 | -0.01 | -0.03 | 0.06 | 0.00 | 0.00 | 0.00 | 0.00 | 0.00 | 0.00 | 1.788 | 0.000 | 0.00 | 8.0 |
| 4.6 | 3.18 | 3.32 | 3.21 | -0.02 | -0.03 | 0.06 | 0.00 | 0.00 | 0.00 | 0.00 | 0.00 | 0.00 | 1.799 | 0.000 | 0.00 | 8.2 |
| 4.7 | 3.23 | 3.38 | 3.25 | -0.03 | -0.03 | 0.07 | 0.00 | 0.00 | 0.00 | 0.00 | 0.00 | 0.00 | 1.813 | 0.000 | 0.01 | 8.4 |
| 4.8 | 3.30 | 3.46 | 3.30 | -0.05 | -0.03 | 0.07 | 0.00 | 0.03 | 0.00 | 0.00 | 0.00 | -0.01 | 1.831 | 0.003 | 0.16 | 8.6 |
| 4.9 | 3.40 | 3.51 | 3.36 | -0.06 | -0.02 | 0.09 | 0.04 | 0.09 | 0.03 | -0.01 | 0.02 | 0.00 | 1.850 | 0.014 | 0.69 | 8.9 |
| 5.0 | 3.51 | 3.56 | 3.40 | -0.10 | -0.03 | 0.09 | 0.11 | 0.13 | 0.08 | -0.03 | 0.03 | 0.00 | 1.869 | 0.029 | 1.46 | 9.2 |
| 5.1 | 3.58 | 3.62 | 3.42 | -0.12 | -0.06 | 0.09 | 0.30 | 0.23 | 0.12 | -0.10 | 0.05 | 0.00 | 1.882 | 0.057 | 2.96 | 9.4 |
| 5.2 | 3.49 | 3.57 | 3.42 | -0.07 | -0.11 | 0.10 | 0.48 | 0.26 | 0.17 | -0.15 | 0.05 | -0.01 | 1.870 | 0.082 | 4.30 | 9.3 |
| 5.3 | 3.39 | 3.64 | 3.46 | -0.05 | -0.14 | 0.13 | 0.24 | 0.27 | 0.16 | -0.06 | -0.01 | 0.02 | 1.870 | 0.060 | 3.23 | 9.2 |
| 5.4 | 3.65 | 3.74 | 3.47 | -0.15 | -0.15 | 0.10 | 0.18 | 0.32 | 0.13 | -0.08 | -0.05 | 0.04 | 1.904 | 0.055 | 3.02 | 9.7 |
| 5.5 | 3.98 | 3.85 | 3.56 | -0.25 | -0.11 | 0.16 | 0.79 | 0.62 | 0.27 | -0.40 | -0.23 | 0.10 | 1.954 | 0.144 | 8.00 | 10.7 |
| 5.6 | 3.67 | 3.46 | 3.53 | 0.13 | 0.09 | 0.00 | 1.10 | 0.62 | 0.24 | -0.30 | -0.09 | 0.05 | 1.892 | 0.172 | 9.79 | 10.0 |
| 5.7 | 2.92 | 3.45 | 3.59 | 0.28 | 0.06 | 0.03 | 0.99 | 0.53 | 0.24 | -0.33 | 0.00 | -0.01 | 1.829 | 0.161 | 9.27 | 9.2 |
| 5.8 | 2.89 | 3.45 | 3.70 | 0.32 | -0.02 | 0.13 | 0.77 | 0.57 | 0.31 | -0.32 | 0.01 | -0.07 | 1.836 | 0.150 | 8.80 | 9.1 |
| 5.9 | 2.77 | 3.57 | 3.70 | 0.48 | 0.09 | 0.17 | 0.70 | 0.43 | 0.38 | -0.12 | -0.03 | 0.04 | 1.835 | 0.137 | 8.21 | 8.9 |
| 6.0 | 2.90 | 3.66 | 3.87 | 0.38 | 0.03 | 0.15 | 0.47 | 0.57 | 0.61 | 0.03 | 0.02 | 0.07 | 1.871 | 0.147 | 8.93 | 9.4 |
| 6.1 | 3.06 | 3.71 | 3.74 | 0.29 | -0.02 | 0.12 | 0.45 | 0.66 | 0.71 | 0.08 | 0.04 | 0.09 | 1.879 | 0.161 | 9.98 | 9.6 |
| 6.2 | 3.23 | 3.71 | 3.69 | 0.20 | 0.00 | 0.14 | 0.65 | 0.81 | 0.87 | 0.03 | 0.16 | 0.02 | 1.894 | 0.205 | 12.86 | 10.0 |
| 6.3 | 2.97 | 3.78 | 3.61 | 0.30 | -0.13 | 0.27 | 0.57 | 0.81 | 0.82 | 0.18 | 0.09 | 0.18 | 1.869 | 0.197 | 12.56 | 9.6 |
| 6.4 | 3.12 | 3.69 | 3.55 | 0.13 | -0.13 | 0.11 | 0.38 | 1.12 | 0.96 | 0.11 | -0.03 | 0.23 | 1.872 | 0.219 | 14.20 | 9.8 |
| 6.5 | 3.22 | 3.49 | 3.36 | 0.13 | -0.12 | -0.02 | 0.43 | 1.08 | 0.95 | 0.07 | 0.02 | 0.31 | 1.846 | 0.222 | 14.60 | 9.5 |
| 6.6 | 3.22 | 3.47 | 3.46 | 0.16 | -0.21 | -0.11 | 0.53 | 1.06 | 0.70 | 0.17 | 0.00 | 0.22 | 1.851 | 0.206 | 13.80 | 9.4 |
| 6.7 | 3.42 | 3.46 | 3.65 | 0.23 | -0.26 | -0.09 | 0.60 | 1.20 | 1.06 | 0.21 | -0.14 | 0.12 | 1.890 | 0.252 | 17.13 | 10.2 |
| 6.8 | 3.20 | 2.94 | 3.28 | -0.09 | -0.03 | -0.04 | 0.72 | 1.44 | 1.46 | 0.38 | -0.22 | 0.01 | 1.803 | 0.335 | 23.09 | 9.8 |
| 6.9 | 3.12 | 2.89 | 3.00 | -0.13 | 0.03 | 0.10 | 0.66 | 0.98 | 1.08 | 0.14 | -0.08 | 0.02 | 1.752 | 0.259 | 18.09 | 8.4 |
| 7.0 | 3.25 | 3.03 | 2.97 | -0.09 | 0.00 | 0.08 | 0.55 | 0.76 | 0.79 | 0.02 | -0.06 | 0.07 | 1.767 | 0.198 | 14.07 | 8.2 |
| 7.1 | 3.24 | 3.16 | 3.07 | -0.08 | -0.04 | 0.04 | 0.63 | 0.90 | 0.73 | 0.01 | -0.02 | 0.13 | 1.789 | 0.210 | 15.14 | 8.5 |
| 7.2 | 3.30 | 3.11 | 3.22 | -0.03 | -0.02 | 0.04 | 0.47 | 0.63 | 0.61 | -0.07 | 0.00 | 0.09 | 1.799 | 0.157 | 11.47 | 8.4 |
| 7.3 | 3.32 | 3.23 | 3.11 | 0.00 | -0.14 | 0.05 | 0.65 | 0.89 | 0.77 | 0.04 | -0.07 | 0.18 | 1.806 | 0.213 | 15.79 | 8.8 |
| 7.4 | 3.20 | 3.18 | 2.98 | 0.01 | -0.03 | -0.03 | 0.61 | 0.83 | 0.65 | -0.03 | -0.13 | 0.14 | 1.777 | 0.195 | 14.62 | 8.3 |
| 7.5 | 3.47 | 3.20 | 3.15 | 0.05 | -0.04 | -0.06 | 0.48 | 0.73 | 0.49 | 0.05 | -0.06 | 0.06 | 1.815 | 0.157 | 11.92 | 8.7 |
| 7.6 | 3.56 | 3.12 | 3.25 | -0.04 | -0.08 | -0.02 | 0.64 | 0.68 | 0.41 | 0.14 | -0.01 | 0.08 | 1.826 | 0.158 | 12.15 | 8.9 |
| 7.7 | 3.62 | 3.26 | 3.32 | -0.11 | -0.10 | 0.05 | 0.77 | 0.65 | 0.53 | 0.08 | -0.10 | 0.08 | 1.852 | 0.176 | 13.73 | 9.3 |
| 7.8 | 3.58 | 3.27 | 3.35 | -0.10 | -0.09 | 0.00 | 0.90 | 0.64 | 0.49 | 0.01 | -0.19 | 0.06 | 1.853 | 0.183 | 14.48 | 9.3 |
| 7.9 | 3.64 | 3.33 | 3.46 | -0.20 | 0.02 | 0.04 | 0.72 | 0.55 | 0.36 | -0.05 | -0.06 | 0.05 | 1.871 | 0.145 | 11.62 | 9.4 |
| 8.0 | 3.47 | 3.37 | 3.67 | -0.15 | -0.01 | 0.06 | 1.06 | 0.51 | 0.51 | -0.09 | -0.08 | 0.06 | 1.881 | 0.183 | 14.88 | 9.8 |
| 8.1 | 3.89 | 3.76 | 3.84 | -0.13 | -0.07 | 0.14 | 1.07 | 0.47 | 0.63 | -0.12 | -0.06 | 0.11 | 1.966 | 0.184 | 15.10 | 11.0 |
| 8.2 | 3.00 | 3.80 | 3.71 | -0.07 | -0.06 | 0.03 | 1.31 | 0.72 | 0.74 | -0.19 | -0.07 | 0.21 | 1.887 | 0.245 | 20.37 | 10.2 |
| 8.3 | 3.17 | 3.85 | 3.89 | 0.01 | 0.02 | -0.02 | 0.91 | 0.69 | 0.85 | -0.10 | -0.09 | 0.12 | 1.919 | 0.213 | 17.91 | 10.4 |
| 8.4 | 3.28 | 3.75 | 3.64 | -0.14 | -0.03 | 0.06 | 0.81 | 1.02 | 0.90 | -0.16 | -0.08 | 0.24 | 1.901 | 0.240 | 20.42 | 10.3 |
| 8.5 | 3.39 | 3.81 | 3.44 | -0.02 | 0.07 | -0.12 | 0.79 | 1.05 | 0.87 | -0.28 | -0.09 | 0.18 | 1.898 | 0.237 | 20.46 | 10.2 |
| 8.6 | 3.42 | 3.58 | 3.53 | 0.13 | -0.08 | 0.01 | 1.06 | 1.35 | 1.12 | -0.38 | 0.02 | 0.16 | 1.900 | 0.310 | 27.06 | 10.8 |
| 8.7 | 3.79 | 3.84 | 3.69 | 0.04 | -0.15 | 0.05 | 0.91 | 1.03 | 0.75 | -0.22 | -0.09 | 0.23 | 1.956 | 0.229 | 20.16 | 11.0 |
| 8.8 | 3.69 | 3.80 | 3.86 | 0.15 | -0.12 | -0.10 | 1.15 | 1.37 | 1.05 | -0.22 | -0.16 | 0.36 | 1.968 | 0.302 | 26.96 | 11.7 |
| 8.9 | 3.97 | 3.95 | 3.90 | 0.17 | -0.10 | -0.04 | 0.91 | 1.12 | 0.91 | -0.06 | -0.12 | 0.16 | 2.000 | 0.246 | 22.19 | 11.7 |
| 9.0 | 4.10 | 4.02 | 4.04 | 0.06 | -0.13 | -0.05 | 1.35 | 1.57 | 1.11 | -0.17 | -0.25 | 0.28 | 2.040 | 0.329 | 30.04 | 12.8 |
| 9.1 | 4.13 | 3.93 | 3.97 | 0.12 | 0.03 | -0.11 | 1.86 | 1.68 | 1.23 | -0.30 | -0.23 | 0.35 | 2.040 | 0.390 | 35.98 | 13.3 |
| 9.2 | 4.02 | 3.94 | 4.10 | 0.13 | -0.04 | -0.22 | 1.88 | 1.65 | 1.34 | -0.14 | -0.25 | 0.22 | 2.044 | 0.397 | 36.97 | 13.3 |
| 9.3 | 3.70 | 3.71 | 3.90 | 0.14 | 0.06 | -0.34 | 2.03 | 1.73 | 1.30 | -0.08 | -0.07 | 0.21 | 1.987 | 0.424 | 39.95 | 12.8 |
| 9.4 | 3.46 | 3.77 | 4.02 | 0.20 | 0.06 | -0.31 | 2.07 | 1.86 | 1.45 | -0.32 | -0.29 | 0.07 | 1.988 | 0.451 | 42.98 | 13.1 |
| 9.5 | 3.13 | 3.34 | 4.00 | 0.39 | 0.24 | -0.31 | 2.07 | 1.81 | 1.49 | -0.11 | -0.23 | 0.02 | 1.925 | 0.466 | 44.83 | 12.5 |
| 9.6 | 3.39 | 3.58 | 4.08 | 0.32 | 0.22 | -0.25 | 2.36 | 2.41 | 1.75 | 0.24 | -0.06 | -0.04 | 1.995 | 0.545 | 52.99 | 14.0 |
| 9.7 | 3.24 | 3.43 | 4.40 | 0.15 | 0.02 | -0.15 | 2.41 | 1.84 | 1.83 | -0.10 | -0.05 | -0.07 | 1.987 | 0.510 | 50.15 | 13.6 |
| 9.8 | 2.67 | 3.28 | 3.95 | 0.35 | 0.14 | -0.11 | 2.38 | 1.99 | 2.34 | -0.16 | -0.06 | -0.11 | 1.909 | 0.586 | 58.22 | 13.5 |
| 9.9 | 2.54 | 3.56 | 4.09 | 0.41 | 0.03 | -0.13 | 1.85 | 1.73 | 2.11 | -0.02 | -0.02 | -0.05 | 1.909 | 0.497 | 49.86 | 12.4 |
| 10.0 | 2.71 | 3.61 | 3.92 | 0.31 | 0.07 | -0.07 | 1.55 | 1.97 | 2.19 | 0.05 | -0.05 | -0.04 | 1.913 | 0.497 | 50.39 | 12.3 |
| 10.1 | 2.89 | 3.68 | 3.81 | 0.41 | 0.10 | 0.03 | 1.72 | 2.33 | 2.74 | 0.07 | -0.01 | -0.03 | 1.949 | 0.581 | 59.52 | 13.6 |
| 10.2 | 2.87 | 3.33 | 3.50 | 0.31 | 0.01 | 0.03 | 1.92 | 2.60 | 2.78 | 0.25 | 0.00 | 0.14 | 1.907 | 0.638 | 65.93 | 13.8 |
| 10.3 | 2.75 | 2.95 | 3.15 | 0.10 | -0.03 | -0.14 | 1.87 | 2.35 | 2.72 | 0.22 | -0.13 | 0.21 | 1.830 | 0.632 | 65.94 | 12.9 |
| 10.4 | 2.71 | 3.19 | 3.06 | 0.26 | 0.01 | -0.32 | 1.76 | 2.35 | 2.69 | 0.15 | -0.11 | 0.12 | 1.835 | 0.618 | 65.16 | 12.8 |
| 10.5 | 2.84 | 2.88 | 2.87 | 0.22 | 0.12 | -0.06 | 1.46 | 2.37 | 2.45 | 0.23 | -0.19 | 0.05 | 1.791 | 0.585 | 62.27 | 12.0 |
| 10.6 | 3.09 | 2.83 | 2.95 | 0.25 | 0.20 | -0.34 | 1.79 | 2.54 | 2.59 | 0.18 | -0.06 | 0.13 | 1.831 | 0.630 | 67.71 | 13.1 |
| 10.7 | 3.16 | 2.77 | 2.91 | 0.08 | 0.13 | -0.37 | 1.76 | 2.33 | 2.50 | 0.37 | -0.02 | -0.15 | 1.819 | 0.603 | 65.43 | 12.5 |
| 10.8 | 3.27 | 2.77 | 2.74 | -0.01 | 0.03 | -0.20 | 2.10 | 2.40 | 2.60 | 0.31 | -0.05 | -0.22 | 1.829 | 0.647 | 70.78 | 13.2 |
| 10.9 | 3.04 | 2.97 | 2.85 | -0.10 | 0.18 | -0.15 | 2.17 | 2.20 | 2.37 | 0.26 | -0.06 | -0.24 | 1.825 | 0.616 | 68.07 | 12.7 |
| 11.0 | 2.94 | 2.79 | 2.56 | -0.09 | 0.12 | -0.01 | 2.15 | 2.39 | 2.47 | 0.14 | 0.03 | -0.14 | 1.787 | 0.654 | 72.86 | 12.8 |
| 11.1 | 2.80 | 2.70 | 2.35 | -0.09 | 0.03 | -0.12 | 2.22 | 2.64 | 2.30 | 0.20 | 0.06 | -0.04 | 1.754 | 0.681 | 76.58 | 12.9 |
| 11.2 | 2.84 | 2.33 | 2.49 | -0.26 | -0.01 | -0.15 | 2.27 | 2.48 | 2.25 | 0.06 | -0.03 | -0.17 | 1.735 | 0.672 | 76.30 | 12.6 |
| 11.3 | 2.63 | 2.10 | 2.41 | -0.12 | -0.02 | -0.09 | 2.39 | 2.78 | 2.40 | 0.07 | -0.09 | -0.37 | 1.710 | 0.738 | 84.55 | 13.4 |
| 11.4 | 2.65 | 2.02 | 2.48 | -0.13 | 0.02 | 0.09 | 2.41 | 2.12 | 2.19 | -0.13 | -0.09 | -0.16 | 1.681 | 0.666 | 76.95 | 11.9 |
| 11.5 | 2.51 | 2.10 | 2.48 | -0.10 | 0.03 | 0.04 | 2.38 | 2.11 | 2.42 | -0.04 | -0.19 | -0.11 | 1.682 | 0.686 | 79.91 | 12.2 |
| 11.6 | 2.51 | 2.21 | 2.36 | -0.03 | 0.10 | 0.01 | 2.39 | 1.97 | 2.29 | -0.18 | -0.16 | -0.01 | 1.672 | 0.663 | 77.90 | 11.7 |
| 11.7 | 2.33 | 2.24 | 2.30 | 0.09 | 0.18 | -0.09 | 2.18 | 1.93 | 1.99 | 0.01 | -0.15 | -0.10 | 1.636 | 0.621 | 73.64 | 10.8 |
| 11.8 | 2.36 | 1.97 | 2.09 | -0.16 | 0.29 | -0.02 | 2.24 | 1.99 | 2.14 | -0.02 | -0.11 | -0.10 | 1.605 | 0.661 | 79.03 | 11.2 |
| 11.9 | 2.52 | 2.16 | 2.34 | -0.07 | 0.32 | -0.02 | 2.15 | 1.66 | 1.91 | -0.10 | 0.09 | -0.05 | 1.637 | 0.582 | 70.24 | 10.2 |
| 12.0 | 2.43 | 2.32 | 2.31 | -0.17 | 0.15 | -0.05 | 2.16 | 1.58 | 1.83 | -0.12 | 0.14 | -0.08 | 1.636 | 0.568 | 69.08 | 10.0 |
| 12.1 | 2.44 | 2.46 | 2.43 | -0.09 | 0.13 | -0.09 | 2.38 | 1.68 | 1.90 | -0.26 | 0.23 | -0.15 | 1.672 | 0.594 | 72.87 | 10.7 |
| 12.2 | 2.11 | 2.35 | 2.37 | 0.10 | -0.04 | -0.01 | 2.13 | 1.65 | 1.79 | -0.27 | 0.18 | -0.22 | 1.615 | 0.575 | 71.05 | 10.0 |
| 12.3 | 2.34 | 2.53 | 2.51 | 0.05 | -0.07 | 0.05 | 2.11 | 1.69 | 1.85 | -0.19 | 0.04 | -0.23 | 1.667 | 0.565 | 70.42 | 10.4 |
| 12.4 | 2.41 | 2.47 | 2.47 | 0.07 | 0.00 | 0.20 | 2.00 | 1.68 | 1.76 | -0.23 | 0.01 | -0.20 | 1.658 | 0.547 | 68.79 | 10.1 |
| 12.5 | 2.56 | 2.53 | 2.57 | 0.15 | 0.00 | 0.23 | 2.28 | 1.74 | 1.78 | -0.22 | 0.02 | -0.10 | 1.697 | 0.570 | 72.27 | 10.8 |
| 12.6 | 2.48 | 2.54 | 2.65 | 0.15 | -0.09 | 0.22 | 2.48 | 1.72 | 1.81 | -0.23 | -0.01 | 0.02 | 1.704 | 0.588 | 75.03 | 11.1 |
| 12.7 | 2.16 | 2.56 | 2.73 | 0.24 | 0.03 | 0.11 | 2.47 | 1.69 | 1.94 | -0.21 | -0.12 | 0.06 | 1.686 | 0.602 | 77.54 | 11.3 |
| 12.8 | 2.12 | 2.73 | 2.69 | 0.20 | 0.04 | 0.07 | 2.33 | 1.66 | 1.92 | -0.18 | -0.09 | 0.08 | 1.689 | 0.583 | 75.64 | 11.0 |
| 12.9 | 2.17 | 2.75 | 2.79 | 0.23 | 0.14 | 0.02 | 2.30 | 1.65 | 1.92 | -0.15 | -0.15 | 0.02 | 1.703 | 0.575 | 75.12 | 11.1 |
| 13.0 | 1.87 | 2.80 | 2.59 | 0.33 | 0.23 | 0.01 | 2.39 | 1.92 | 2.22 | -0.24 | -0.02 | 0.05 | 1.685 | 0.646 | 85.18 | 12.1 |
| 13.1 | 2.07 | 2.88 | 2.59 | 0.30 | 0.15 | 0.02 | 2.18 | 1.98 | 2.15 | -0.05 | 0.04 | -0.05 | 1.702 | 0.618 | 82.07 | 11.6 |
| 13.2 | 2.11 | 2.83 | 2.52 | 0.24 | 0.16 | 0.06 | 2.25 | 2.05 | 2.19 | -0.09 | 0.14 | 0.00 | 1.700 | 0.637 | 85.25 | 11.8 |
| 13.3 | 2.16 | 2.97 | 2.57 | 0.34 | 0.07 | 0.04 | 2.20 | 2.10 | 1.97 | -0.15 | 0.12 | 0.01 | 1.715 | 0.609 | 82.16 | 11.6 |
| 13.4 | 2.22 | 2.88 | 2.71 | 0.36 | 0.07 | 0.11 | 2.37 | 2.27 | 2.06 | 0.03 | 0.16 | -0.02 | 1.738 | 0.643 | 87.39 | 12.3 |
| 13.5 | 2.06 | 2.93 | 2.76 | 0.27 | 0.00 | 0.07 | 2.28 | 2.17 | 2.06 | -0.07 | 0.14 | 0.00 | 1.726 | 0.629 | 86.05 | 12.0 |
| 13.6 | 1.80 | 2.66 | 2.54 | 0.30 | -0.14 | 0.12 | 2.38 | 2.48 | 2.15 | -0.08 | 0.14 | -0.03 | 1.678 | 0.696 | 95.88 | 12.6 |
| 13.7 | 1.97 | 2.70 | 2.69 | 0.29 | -0.18 | 0.05 | 2.24 | 2.50 | 2.26 | -0.05 | -0.03 | 0.12 | 1.708 | 0.683 | 94.78 | 12.6 |
| 13.8 | 1.96 | 2.47 | 2.63 | 0.36 | -0.09 | 0.01 | 2.16 | 2.36 | 2.22 | -0.06 | -0.13 | 0.01 | 1.674 | 0.671 | 93.87 | 12.1 |
| 13.9 | 2.04 | 2.57 | 2.82 | 0.45 | -0.04 | 0.06 | 2.28 | 2.35 | 2.30 | -0.04 | -0.16 | 0.04 | 1.712 | 0.675 | 95.08 | 12.5 |
| 14.0 | 2.12 | 2.75 | 2.76 | 0.44 | 0.10 | 0.03 | 2.33 | 2.45 | 2.57 | 0.07 | -0.11 | 0.08 | 1.743 | 0.704 | 99.86 | 13.2 |
| 14.1 | 1.98 | 2.55 | 2.53 | 0.44 | 0.09 | 0.02 | 2.30 | 2.44 | 2.45 | 0.14 | -0.07 | 0.02 | 1.690 | 0.709 | 101.39 | 12.8 |
| 14.2 | 2.06 | 2.57 | 2.53 | 0.41 | 0.07 | 0.00 | 2.50 | 2.58 | 2.71 | 0.25 | 0.03 | 0.05 | 1.719 | 0.754 | 108.58 | 13.7 |
| 14.3 | 1.89 | 2.53 | 2.34 | 0.37 | 0.04 | 0.01 | 2.55 | 2.55 | 2.52 | 0.25 | -0.03 | 0.04 | 1.681 | 0.756 | 109.56 | 13.4 |
| 14.4 | 1.70 | 2.35 | 2.36 | 0.19 | 0.04 | -0.06 | 2.59 | 2.63 | 2.53 | 0.28 | -0.04 | -0.04 | 1.657 | 0.780 | 113.89 | 13.6 |
| 14.5 | 1.60 | 2.55 | 2.59 | 0.30 | 0.06 | 0.06 | 2.48 | 2.69 | 2.59 | 0.32 | -0.11 | -0.05 | 1.684 | 0.769 | 112.96 | 13.8 |
| 14.6 | 1.56 | 2.32 | 2.36 | 0.05 | 0.11 | 0.02 | 2.33 | 2.73 | 2.70 | 0.27 | -0.06 | 0.03 | 1.643 | 0.787 | 116.43 | 13.6 |
| 15.0 | 1.66 | 2.12 | 2.35 | 0.21 | 0.13 | 0.07 | 2.21 | 2.95 | 2.89 | 0.19 | 0.02 | -0.02 | 1.645 | 0.815 | 123.94 | 14.1 |
| 15.5 | 1.51 | 1.83 | 1.97 | 0.26 | 0.14 | 0.03 | 2.53 | 2.90 | 3.06 | 0.21 | 0.12 | 0.07 | 1.598 | 0.885 | 139.02 | 15.2 |
| 16.0 | 1.07 | 1.49 | 1.47 | 0.11 | -0.05 | -0.02 | 2.58 | 2.89 | 3.12 | 0.14 | 0.11 | 0.05 | 1.500 | 0.954 | 154.70 | 16.2 |
| 16.5 | 0.98 | 1.37 | 1.30 | 0.20 | -0.05 | -0.02 | 2.27 | 2.78 | 2.75 | 0.17 | -0.04 | 0.02 | 1.429 | 0.909 | 152.06 | 15.1 |
| 17.0 | 0.84 | 0.98 | 1.09 | 0.17 | 0.00 | -0.02 | 2.20 | 2.64 | 2.67 | 0.36 | 0.06 | 0.08 | 1.351 | 0.926 | 159.53 | 15.4 |
| 17.5 | 0.77 | 0.81 | 1.17 | 0.07 | -0.04 | -0.10 | 2.14 | 2.55 | 2.50 | 0.25 | 0.07 | 0.04 | 1.319 | 0.908 | 161.05 | 15.0 |
| 18.0 | 0.56 | 0.85 | 1.05 | 0.03 | 0.01 | -0.18 | 1.96 | 2.40 | 2.51 | 0.27 | -0.01 | 0.04 | 1.274 | 0.897 | 163.74 | 14.9 |
| 18.5 | 0.69 | 0.77 | 0.94 | 0.07 | -0.04 | -0.10 | 1.78 | 2.40 | 2.61 | 0.25 | -0.02 | -0.01 | 1.266 | 0.895 | 167.89 | 14.7 |
| 19.0 | 0.77 | 0.87 | 0.83 | -0.04 | 0.07 | -0.09 | 1.76 | 2.27 | 2.45 | 0.27 | 0.04 | -0.04 | 1.253 | 0.863 | 166.10 | 13.8 |
| 19.5 | 0.78 | 0.65 | 0.70 | -0.03 | 0.08 | -0.05 | 1.77 | 2.39 | 2.47 | 0.30 | 0.04 | -0.06 | 1.231 | 0.898 | 177.48 | 14.7 |
| 20.0 | 0.60 | 0.61 | 0.67 | -0.12 | 0.11 | 0.03 | 1.81 | 2.37 | 2.52 | 0.27 | 0.13 | -0.10 | 1.213 | 0.919 | 186.38 | 15.4 |
| 20.5 | 0.48 | 0.35 | 0.27 | -0.17 | -0.13 | -0.02 | 1.71 | 2.37 | 2.45 | 0.19 | 0.11 | -0.15 | 1.135 | 0.959 | 199.36 | 17.0 |
| 21.0 | 0.43 | 0.14 | 0.07 | -0.20 | -0.11 | 0.08 | 1.65 | 2.13 | 2.30 | 0.12 | 0.00 | -0.03 | 1.060 | 0.955 | 203.37 | 17.7 |
| 21.5 | 0.31 | -0.06 | -0.15 | -0.23 | -0.06 | 0.06 | 1.59 | 2.00 | 2.15 | 0.07 | 0.05 | -0.01 | 0.985 | 0.970 | 211.28 | 19.2 |
| 22.0 | 0.30 | -0.13 | -0.22 | -0.20 | -0.07 | -0.02 | 1.59 | 1.91 | 1.86 | 0.03 | -0.05 | 0.02 | 0.941 | 0.949 | 211.60 | 19.5 |
| 22.5 | 0.25 | -0.15 | -0.20 | -0.20 | -0.06 | -0.02 | 1.40 | 1.62 | 1.66 | -0.03 | -0.01 | 0.01 | 0.874 | 0.892 | 203.36 | 19.0 |
| 23.0 | 0.26 | -0.18 | -0.22 | -0.09 | -0.01 | 0.01 | 1.28 | 1.47 | 1.51 | 0.00 | -0.08 | 0.01 | 0.829 | 0.858 | 200.07 | 18.8 |
| 23.5 | 0.26 | -0.13 | -0.20 | -0.13 | 0.00 | 0.02 | 1.30 | 1.33 | 1.38 | -0.01 | -0.04 | 0.02 | 0.810 | 0.825 | 196.56 | 18.4 |
| 24.0 | 0.20 | -0.14 | -0.21 | -0.05 | 0.06 | 0.05 | 1.22 | 1.31 | 1.29 | -0.01 | -0.06 | 0.02 | 0.782 | 0.814 | 198.05 | 18.6 |
| 24.5 | 0.26 | -0.17 | -0.17 | -0.08 | 0.03 | 0.04 | 1.17 | 1.23 | 1.15 | 0.04 | -0.02 | 0.04 | 0.761 | 0.778 | 193.10 | 18.2 |
| 25.0 | 0.25 | -0.12 | -0.08 | -0.09 | 0.06 | -0.02 | 1.10 | 1.12 | 1.15 | 0.01 | 0.00 | 0.04 | 0.755 | 0.744 | 188.48 | 17.2 |

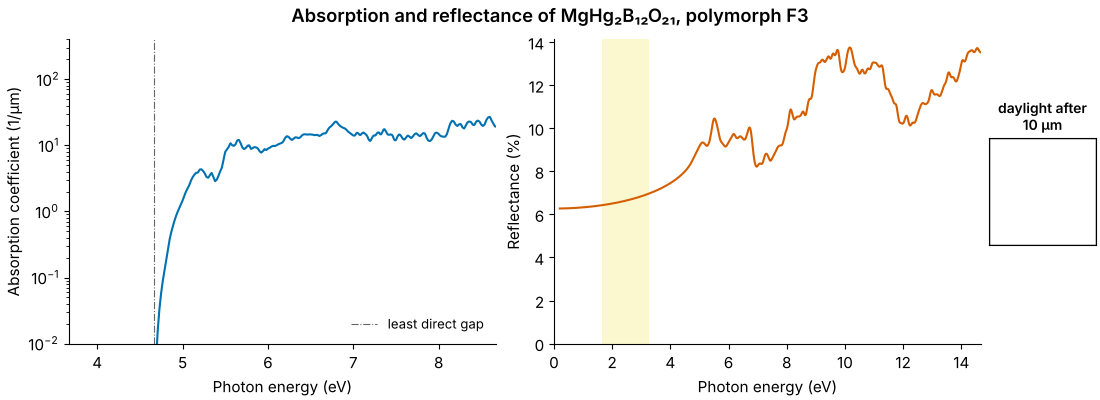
The absorption coefficient of the mean permittivity (left), and the reflectance face on as a mean over polarisations, smoothed by 0.05 eV (middle), moved up by 1.26 eV to HSE06's gap. Yellow marks the visible range. The square is the colour of daylight after 10 µm of the crystal, with no loss to reflection.

Daylight that has passed 10 µm of the crystal has the CIELAB coordinates L* 100, a* 0, b* 0, which is colourless. With no shift it has L* 100, a* 0, b* 0, which is colourless. Daylight and the eye are the CIE's standards, D65 and the observer of 1931.

These are the most prominent peaks of the mean ε₂ between bands below 15 eV, after smoothing by 0.1 eV. The shares are those of the transitions within 0.25 eV of each, by the shells on which they start and end.

| Energy (eV) | ε₂ | Largest shares |
| --- | --- | --- |
| 6.78 | 0.99 | O p → Hg s 44% and O p → O p 30% |
| 11.14 | 2.39 | O p → B p 29%, O p → O p 25% and O p → Hg p 12% |

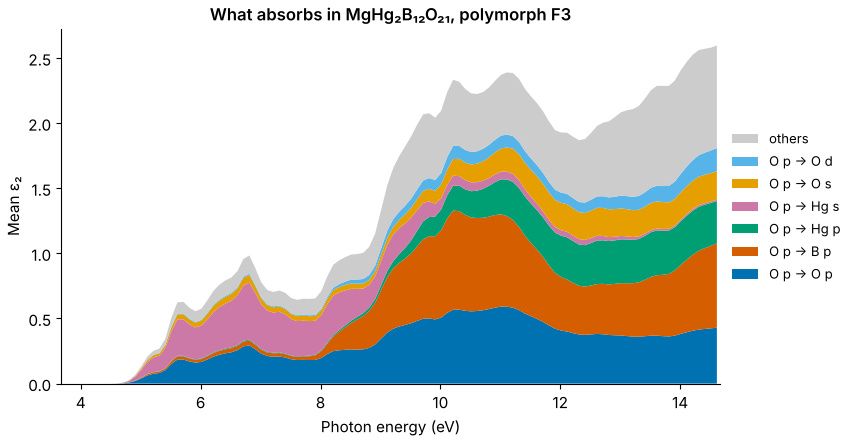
The mean ε₂, moved up by 1.26 eV to HSE06's gap, smoothed by 0.1 eV and split by the shells on which its transitions start and end. The shares are those at the coarser mesh's points, by the states' weights in the atoms' spheres.

#### Energy loss and films

A fast electron loses energy in proportion to −Im(1/ε), which peaks at a plasmon, where ε₁ passes through zero. A peak at which ε₁ stays far from zero comes from transitions between bands, and the main plasmon can lie above the range shown. Local fields, which are left out, move such peaks, and transitions above 30 eV count here only by their static part. The curve is highest near the end of its range, and isn't reliable there, since local fields can damp such a rise strongly and the calculated bands are running out.

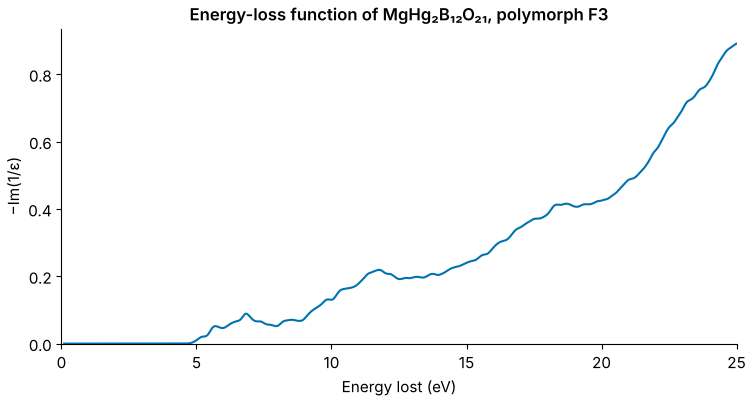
The loss function of the mean permittivity, as fast electrons would see it at small angles, moved up by 1.26 eV to HSE06's gap, smoothed by 0.1 eV.

A free-standing film of thickness d passes the share |(1 − r²) e^(iδ) / (1 − r² e^(2iδ))|² of the light, with r = (√ε − 1)/(√ε + 1) and δ = 2π √ε d/λ. The table gives it in %, for the mean permittivity.

| Wavelength (nm) | 50 nm | 200 nm | 1000 nm |
| --- | --- | --- | --- |
| 193 | 43.6 | 4.4 | 0.0 |
| 248 | 77.1 | 71.0 | 20.0 |
| 355 | 75.3 | 99.0 | 83.9 |
| 405 | 77.0 | 82.1 | 76.5 |
| 486 | 80.5 | 78.5 | 99.9 |
| 589 | 84.5 | 94.5 | 85.4 |
| 656 | 86.6 | 99.8 | 95.5 |
| 1064 | 93.9 | 80.4 | 94.6 |
| 1550 | 96.9 | 78.5 | 94.0 |
| 2500 | 98.8 | 86.3 | 82.2 |

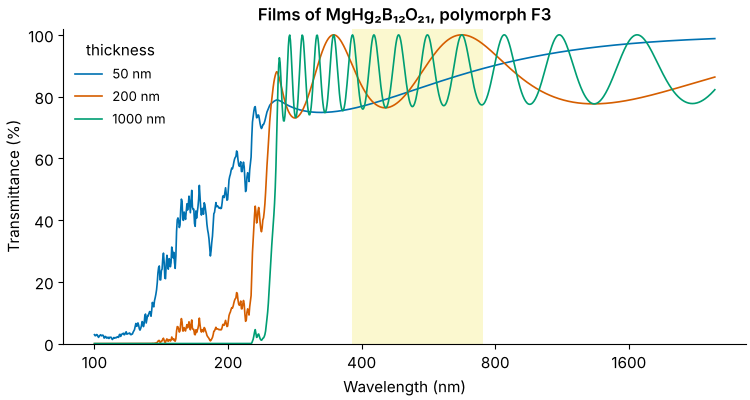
The transmittance of free-standing films of fine grains, with their interference fringes, moved up by 1.26 eV to HSE06's gap. Yellow marks the visible range.

#### Refractive index

Under the gap the principal indices are the roots of the tensor's eigenvalues, and the birefringence is the greatest less the least. The lattice's part, which lowers the index in the infrared, is left out.

| Wavelength (nm) | Least | Middle | Greatest | Mean | Birefringence |
| --- | --- | --- | --- | --- | --- |
| 355 | 1.700 | 1.725 | 1.753 | 1.726 | 0.053 |
| 405 | 1.684 | 1.710 | 1.736 | 1.710 | 0.052 |
| 486 | 1.669 | 1.697 | 1.721 | 1.696 | 0.052 |
| 589 | 1.660 | 1.689 | 1.711 | 1.686 | 0.051 |
| 656 | 1.656 | 1.685 | 1.707 | 1.683 | 0.051 |
| 1064 | 1.647 | 1.676 | 1.697 | 1.673 | 0.051 |
| 1550 | 1.644 | 1.674 | 1.694 | 1.671 | 0.051 |
| 2500 | 1.642 | 1.672 | 1.693 | 1.669 | 0.051 |
| 5000 | 1.641 | 1.672 | 1.692 | 1.668 | 0.051 |

The Abbe number is (n₅₈₉ − 1)/(n₄₈₆ − n₆₅₆) = 0.6864/0.01322 = 52. Infrared phonons and excitons, which are missing, would both lower it.

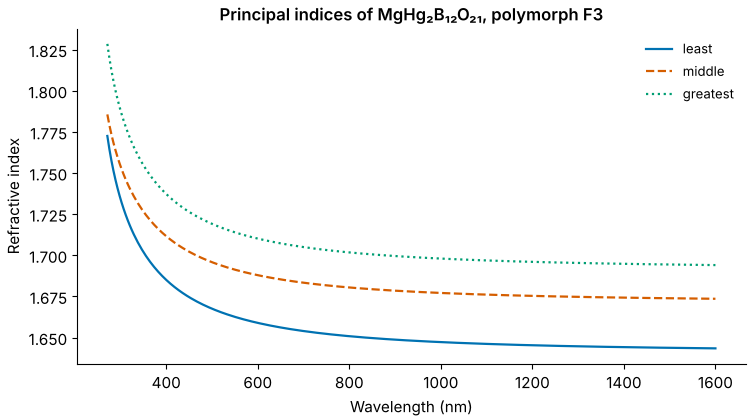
The three principal refractive indices where the crystal doesn't absorb by direct transitions, moved up by 1.26 eV to HSE06's gap. The lattice's part is left out.

Up to 3.50 eV the mean permittivity fits Sellmeier's form n² = 1.9895 + 0.7932 λ²/(λ² − 0.02494), with λ in µm, and misses by 1.1e-04 as a root mean square. From it come the group index, n − λ dn/dλ, and the dispersion of the group velocity, λ³/(2πc²) d²n/dλ². The lattice's part, which turns the dispersion negative in the infrared, is left out.

| Wavelength (nm) | Index | Group index | Dispersion (fs²/mm) |
| --- | --- | --- | --- |
| 355 | 1.726 | 1.867 | 347 |
| 405 | 1.710 | 1.808 | 257 |
| 486 | 1.696 | 1.758 | 183 |
| 589 | 1.686 | 1.726 | 135 |
| 656 | 1.683 | 1.713 | 115 |
| 1064 | 1.674 | 1.684 | 63 |
| 1550 | 1.671 | 1.676 | 42 |
| 2500 | 1.669 | 1.671 | 26 |

#### Excitons

The gap is indirect, so this is the exciton between the two band edges, and not the one that light makes directly. The band structure's run gave the edges' curvatures along x, y and z, as inverse masses in units of the free electron's: 0.115, 0.294, 0.283 for holes and 0.861, 1.155, 0.903 for electrons. Their means are 0.231 and 0.973, so the reduced mass is μ = 1/(0.231 + 0.973) = 0.831. With the electronic permittivity ε = 2.78, the hydrogen model binds an exciton by 13.606 eV × μ/ε² = 1460 meV, at a radius of 0.529 Å × ε/μ = 1.8 Å. That radius is under 8 Å, the least at which the model is trusted here, so the number only says that the exciton is tightly bound.

#### Error bars

Each value was found again from the coarser mesh's spectrum, and with the gap raised by its own error bar. Its error bar is the root of the sum of the two changes' squares. That covers the sampling of the Brillouin zone alone. The last column has each value with r²SCAN+rVV10's own gap, and so shows how much it hangs on the functional. Neither covers excitons, local fields or the lattice's motion.

|  | Finer mesh | Coarser mesh | Gap raised by its error bar | ± | With no shift |
| --- | --- | --- | --- | --- | --- |
| Mean electronic permittivity after the shift | 2.783 | 2.783 | 2.781 | 0.001 | 2.982 |
| Least principal permittivity | 2.693 | 2.693 | 2.692 | 0.001 | 2.887 |
| Greatest principal permittivity | 2.861 | 2.861 | 2.860 | 0.001 | 3.072 |
| Mean index at 589 nm | 1.6864 | 1.6864 | 1.6859 | 0.0005 | 1.7568 |
| Birefringence at 589 nm without local fields | 0.0513 | 0.0511 | 0.0512 | 0.0002 | 0.0548 |
| Abbe number | 51.9 | 51.9 | 52.1 | 0.1 | 32.2 |
| Energy at which absorption first reaches 1 per µm (eV) | 4.944 | 4.953 | 4.954 | 0.013 | 3.726 |
| Absorption 0.5 eV above the least direct gap (1/µm) | 3.85 | 3.98 | 3.87 | 0.12 | 2.89 |
| Absorption 1 eV above the least direct gap (1/µm) | 11.55 | 10.01 | 11.62 | 1.53 | 8.96 |
| Reflectance at 589 nm (%) | 6.53 | 6.53 | 6.52 | 0.01 | 7.54 |

The error bar of HSE06's gaps is the 0.0097 eV between its two meshes, and covers the mesh alone.

#### Limits

The least gap is 0.07 eV under the least direct one, and absorption between the two, which needs a phonon, is left out.

The shift rests on HSE06. Another hybrid can give another gap, which the error bars don't cover.

The exciton's radius is too small for the hydrogen model, so its binding is only a rough size.

Local fields differ between the axes, so they can change the birefringence by far more than its error bar here. A self-consistent response to a field includes them, and this spectrum doesn't.



Further known sources of error: the limited number of empty bands.

## Carrier masses of MgHg2B12O21 (F3)

The bands are VASP's, in r²SCAN, with a Hubbard U where the polymorph has one.

The values are those of state F3-1, which stands for the polymorph.

### The bands

The cell, in Å, is the one relaxed in r²SCAN+rVV10, with 36 atoms. Tensors below are in its Cartesian frame, directions in square brackets are the nearest short multiples of its vectors, within 8°, and k-points are fractions of its reciprocal vectors.

```
    7.1932    -0.0073    -0.0065
    2.6670     7.1057    -0.0038
    1.3638     3.5243     6.6193
```

The density was found in r²SCAN without spin–orbit coupling, in VASP, with plane waves to 500 eV on a 4×4×4 mesh. rVV10, which serves the forces, is left out.

VASP printed these iterations, with the energy, its change and the residuals:

```
       N       E                     dE             d eps       ncg     rms          rms(c)
DAV:   1    -0.400471578358E+03   -0.40047E+03   -0.65520E+00 11736   0.165E+01    0.244E+00
DAV:   2    -0.400429136153E+03    0.42442E-01   -0.29297E-01 14616   0.350E+00    0.171E+00
DAV:   3    -0.400426183147E+03    0.29530E-02   -0.99946E-02 14488   0.161E+00    0.542E-01
DAV:   4    -0.400425160381E+03    0.10228E-02   -0.11894E-02 14776   0.655E-01    0.349E-01
DAV:   5    -0.400425224027E+03   -0.63646E-04   -0.16079E-03 12280   0.197E-01    0.522E-02
DAV:   6    -0.400425189176E+03    0.34851E-04   -0.14101E-04  8720   0.109E-01    0.325E-02
DAV:   7    -0.400425231947E+03   -0.42771E-04   -0.10297E-04  7832   0.464E-02    0.229E-02
DAV:   8    -0.400425233549E+03   -0.16017E-05   -0.16629E-05  7312   0.345E-02
   1 F= -.40042523E+03 E0= -.40042523E+03  d E =-.497879-112
```

Transport needs the bands' slopes within a few kT of each edge, which a uniform mesh smooths over where a valley is narrow. So the levels were found on a 6×8×6 mesh, and its spacing was then halved, up to three times, wherever a band bends sharply near an edge. That gave 155 distinct k-points, 148 of them on the uniform mesh. 11 valence and 2 conduction bands come within 1.2 eV of the edges, and BoltzTraP2 fitted each by a Fourier series that reaches 93 Å in real space. The density, the levels and the fit took 1408 s on 16 CPUs (AMD EPYC).

These are the levels in eV that VASP returned at those k-points, beginning with the nearest to either edge. V1 is the highest valence level and C1 the lowest conduction level.

| k | V3 | V2 | V1 | C1 | C2 |
| --- | --- | --- | --- | --- | --- |
| (0, 0, 0) | 2.2307 | 2.3320 | 2.4571 | 5.8925 | 6.8150 |
| (0.5, 0, 0) | 2.3071 | 2.4195 | 2.5229 | 6.1833 | 6.8440 |
| (0.333, −0.125, −0.167) | 2.3225 | 2.3914 | 2.5197 | 6.1839 | 6.8361 |
| (0.333, −0.25, −0.167) | 2.2869 | 2.4003 | 2.5152 | 6.2556 | 6.8069 |
| (0.5, 0.125, 0) | 2.3053 | 2.4081 | 2.5094 | 6.2074 | 6.8232 |
| (0.333, −0.125, 0) | 2.3014 | 2.4082 | 2.5074 | 6.1769 | 6.8256 |
| (0, 0.062, 0) | 2.2302 | 2.3350 | 2.4552 | 5.9086 | 6.8110 |
| (0.333, 0, −0.167) | 2.3272 | 2.3582 | 2.5061 | 6.1549 | 6.8203 |
| (0.167, −0.375, −0.333) | 2.3365 | 2.3895 | 2.5056 | 6.3083 | 6.7709 |
| (0.167, 0.5, −0.333) | 2.2952 | 2.3844 | 2.5053 | 6.3635 | 6.7130 |
| (0.167, −0.375, −0.167) | 2.2978 | 2.3896 | 2.5046 | 6.3022 | 6.7434 |
| (0.083, 0, 0) | 2.2454 | 2.3337 | 2.4549 | 5.9114 | 6.8170 |
| (0, 0, 0.083) | 2.2307 | 2.3331 | 2.4544 | 5.9130 | 6.8072 |
| (0.167, −0.25, −0.333) | 2.3497 | 2.3837 | 2.5029 | 6.2286 | 6.8003 |
| (0, 0.062, 0.083) | 2.2335 | 2.3346 | 2.4564 | 5.9134 | 6.8131 |
| (0.333, 0, 0) | 2.2965 | 2.3938 | 2.5016 | 6.1086 | 6.8371 |
| (0.333, −0.125, −0.333) | 2.3246 | 2.3613 | 2.5006 | 6.2494 | 6.8001 |
| (0.5, 0, 0.167) | 2.3265 | 2.4025 | 2.4998 | 6.2152 | 6.8224 |
| (0.167, 0.375, −0.333) | 2.2696 | 2.3632 | 2.4997 | 6.3631 | 6.6621 |
| (0.083, 0.062, 0) | 2.2385 | 2.3318 | 2.4536 | 5.9165 | 6.8109 |
| (0.167, −0.25, −0.167) | 2.3322 | 2.3857 | 2.4994 | 6.1735 | 6.8080 |
| (0, 0.375, −0.333) | 2.2962 | 2.3912 | 2.4979 | 6.3769 | 6.6702 |
| (0.333, −0.375, −0.167) | 2.2529 | 2.3864 | 2.4968 | 6.3373 | 6.7410 |
| (0.167, −0.25, 0.5) | 2.3032 | 2.3902 | 2.4965 | 6.3128 | 6.7421 |
| (0.083, 0.062, 0.083) | 2.2267 | 2.3381 | 2.4497 | 5.9206 | 6.8101 |
| (0.333, 0, −0.333) | 2.2676 | 2.3641 | 2.4943 | 6.2459 | 6.7653 |
| (0.5, 0.125, 0.167) | 2.2890 | 2.4131 | 2.4941 | 6.2073 | 6.8245 |
| (0.333, −0.125, 0.5) | 2.2644 | 2.3438 | 2.4928 | 6.3173 | 6.7438 |
| (0.167, 0.5, −0.167) | 2.2707 | 2.3790 | 2.4924 | 6.3908 | 6.6578 |
| (0, 0.5, 0.5) | 2.3638 | 2.4015 | 2.4920 | 6.3452 | 6.7443 |
| (0, 0.5, 0.333) | 2.3357 | 2.3984 | 2.4915 | 6.3482 | 6.7210 |
| (0.5, 0, 0.5) | 2.2668 | 2.3182 | 2.4908 | 6.3200 | 6.7441 |
| (0.333, −0.25, 0) | 2.2980 | 2.4030 | 2.4897 | 6.2797 | 6.7737 |
| (0, 0.375, 0.5) | 2.3387 | 2.4113 | 2.4893 | 6.3197 | 6.7385 |
| (0.167, −0.125, −0.167) | 2.3391 | 2.3617 | 2.4858 | 6.0652 | 6.8273 |
| (0.167, −0.125, −0.333) | 2.3064 | 2.3982 | 2.4854 | 6.1703 | 6.7845 |
| (0.083, 0, 0.083) | 2.2311 | 2.3413 | 2.4473 | 5.9308 | 6.8067 |
| (0.167, 0.25, −0.333) | 2.2798 | 2.3473 | 2.4846 | 6.3064 | 6.6489 |
| (0.333, −0.25, −0.333) | 2.3190 | 2.3804 | 2.4841 | 6.2841 | 6.7974 |
| (0.5, 0.125, −0.167) | 2.3317 | 2.3788 | 2.4834 | 6.2623 | 6.7841 |
| (0.167, −0.125, 0.5) | 2.2804 | 2.3924 | 2.4825 | 6.2750 | 6.7100 |
| (0, 0.25, −0.333) | 2.2784 | 2.3671 | 2.4818 | 6.3215 | 6.6498 |
| (0.5, 0, 0.333) | 2.3100 | 2.3593 | 2.4814 | 6.2828 | 6.7733 |
| (0.167, −0.375, 0.5) | 2.3468 | 2.3816 | 2.4805 | 6.3450 | 6.7487 |
| (0.333, 0, 0.5) | 2.2659 | 2.3574 | 2.4803 | 6.2973 | 6.7225 |
| (0, 0.25, 0.5) | 2.3034 | 2.4108 | 2.4775 | 6.2703 | 6.7132 |
| (0.333, 0.125, 0) | 2.2766 | 2.3584 | 2.4772 | 6.1092 | 6.8096 |
| (0.167, −0.25, 0.333) | 2.2545 | 2.3783 | 2.4767 | 6.3560 | 6.6801 |
| (0.5, 0.125, −0.333) | 2.2760 | 2.3463 | 2.4767 | 6.3217 | 6.7395 |
| (0.5, 0.25, 0) | 2.2935 | 2.3821 | 2.4739 | 6.2727 | 6.7677 |
| (0.5, 0.25, 0.167) | 2.2526 | 2.3965 | 2.4737 | 6.2423 | 6.7896 |
| (0.333, −0.375, −0.333) | 2.2717 | 2.3741 | 2.4734 | 6.3281 | 6.7580 |
| (0.333, 0.5, −0.333) | 2.2424 | 2.3522 | 2.4704 | 6.3586 | 6.7058 |
| (0.333, −0.125, 0.333) | 2.2736 | 2.3616 | 2.4704 | 6.3164 | 6.7293 |
| (0.167, 0.25, 0.5) | 2.2547 | 2.3666 | 2.4700 | 6.2556 | 6.6964 |
| (0, 0.375, 0.333) | 2.3578 | 2.3994 | 2.4699 | 6.2551 | 6.7676 |
| (0.333, 0.125, −0.167) | 2.2825 | 2.3443 | 2.4697 | 6.1890 | 6.7694 |
| (0.5, 0.125, 0.5) | 2.2893 | 2.3263 | 2.4680 | 6.3200 | 6.7426 |
| (0.333, 0.5, −0.167) | 2.2539 | 2.3738 | 2.4677 | 6.3917 | 6.6697 |
| (0.167, 0.375, −0.167) | 2.2641 | 2.3662 | 2.4676 | 6.3564 | 6.6355 |
| (0.167, −0.375, 0.333) | 2.2968 | 2.3792 | 2.4671 | 6.3852 | 6.6898 |
| (0, 0.5, 0.167) | 2.2927 | 2.3894 | 2.4668 | 6.3700 | 6.6588 |
| (0.333, 0.375, −0.333) | 2.2878 | 2.3404 | 2.4644 | 6.3588 | 6.6721 |
| (0.333, −0.25, 0.5) | 2.3172 | 2.3368 | 2.4629 | 6.3381 | 6.7521 |
| (0.167, 0, −0.167) | 2.3015 | 2.3473 | 2.4628 | 6.0313 | 6.8027 |
| (0.167, 0.375, 0.5) | 2.2901 | 2.3791 | 2.4621 | 6.2971 | 6.7206 |
| (0.167, −0.25, 0) | 2.2996 | 2.3907 | 2.4621 | 6.1993 | 6.7634 |
| (0.167, −0.125, 0) | 2.3018 | 2.3739 | 2.4615 | 6.0502 | 6.8122 |
| (0, 0.125, 0) | 2.2340 | 2.3425 | 2.4497 | 5.9546 | 6.7992 |
| (0.333, −0.25, 0.333) | 2.2517 | 2.3488 | 2.4610 | 6.3729 | 6.7081 |
| (0.333, −0.125, 0.167) | 2.3154 | 2.3998 | 2.4610 | 6.2406 | 6.7764 |
| (0, 0.125, 0.5) | 2.2870 | 2.3909 | 2.4609 | 6.2367 | 6.6736 |
| (0.333, 0, 0.167) | 2.2847 | 2.4043 | 2.4606 | 6.1511 | 6.8061 |
| (0.167, 0.5, 0.5) | 2.3355 | 2.3866 | 2.4602 | 6.3397 | 6.7373 |
| (0, 0.375, −0.167) | 2.2722 | 2.3755 | 2.4601 | 6.3731 | 6.6287 |
| (0.167, 0.125, 0.5) | 2.2757 | 2.3777 | 2.4595 | 6.2417 | 6.6737 |
| (0.167, 0, 0) | 2.2792 | 2.3433 | 2.4584 | 5.9634 | 6.8226 |
| (0, 0.125, −0.333) | 2.2731 | 2.3436 | 2.4579 | 6.2213 | 6.6653 |
| (0.167, 0.125, −0.333) | 2.3165 | 2.3653 | 2.4553 | 6.2265 | 6.6786 |
| (0.167, −0.375, 0) | 2.2845 | 2.3922 | 2.4549 | 6.3461 | 6.6811 |
| (0.5, 0.125, 0.333) | 2.2995 | 2.3883 | 2.4543 | 6.2611 | 6.7881 |
| (0, 0.125, 0.167) | 2.2725 | 2.3454 | 2.4539 | 5.9722 | 6.8071 |
| (0.167, −0.125, 0.333) | 2.2724 | 2.3719 | 2.4532 | 6.2679 | 6.6906 |
| (0, 0.375, 0.167) | 2.3203 | 2.3897 | 2.4518 | 6.2353 | 6.7411 |
| (0.333, −0.375, 0) | 2.2824 | 2.3926 | 2.4509 | 6.3753 | 6.6954 |
| (0, 0, 0.5) | 2.2744 | 2.3809 | 2.4504 | 6.2276 | 6.6528 |
| (0, 0.25, 0.167) | 2.3154 | 2.3666 | 2.4501 | 6.0781 | 6.7946 |
| (0.333, 0.125, −0.333) | 2.2922 | 2.3925 | 2.4501 | 6.2782 | 6.7141 |
| (0, 0, 0.167) | 2.2397 | 2.3367 | 2.4483 | 5.9697 | 6.7847 |
| (0.5, 0.375, 0.167) | 2.2420 | 2.3670 | 2.4482 | 6.3094 | 6.7312 |
| (0.167, 0.125, 0) | 2.2516 | 2.3283 | 2.4473 | 5.9834 | 6.7989 |
| (0, 0.25, 0.333) | 2.3311 | 2.4120 | 2.4470 | 6.1547 | 6.7806 |
| (0.167, 0, 0.5) | 2.2984 | 2.4015 | 2.4470 | 6.2510 | 6.6769 |
| (0.333, 0, 0.333) | 2.2821 | 2.3833 | 2.4468 | 6.2462 | 6.7490 |
| (0.333, 0.25, 0) | 2.2371 | 2.3220 | 2.4468 | 6.1854 | 6.7542 |
| (0.333, 0.125, 0.167) | 2.2430 | 2.3936 | 2.4466 | 6.1122 | 6.8050 |
| (0.167, 0, −0.333) | 2.3069 | 2.4054 | 2.4461 | 6.1695 | 6.7341 |
| (0.167, 0.25, −0.167) | 2.2523 | 2.3618 | 2.4457 | 6.2220 | 6.6856 |
| (0.333, −0.25, 0.167) | 2.3023 | 2.3908 | 2.4452 | 6.3416 | 6.7215 |
| (0.5, 0.25, −0.167) | 2.2811 | 2.3709 | 2.4447 | 6.3320 | 6.7238 |
| (0, 0, 0.333) | 2.2840 | 2.3579 | 2.4435 | 6.1331 | 6.7076 |
| (0.167, 0.125, −0.167) | 2.2721 | 2.3503 | 2.4415 | 6.0928 | 6.7489 |
| (0.333, 0.25, 0.5) | 2.2767 | 2.3621 | 2.4415 | 6.2814 | 6.7077 |
| (0, 0.25, −0.167) | 2.2743 | 2.3524 | 2.4407 | 6.2315 | 6.6811 |
| (0.333, 0.25, −0.333) | 2.3133 | 2.3784 | 2.4405 | 6.3259 | 6.6759 |
| (0, 0.125, 0.333) | 2.2992 | 2.3932 | 2.4397 | 6.1049 | 6.7550 |
| (0, 0.125, −0.167) | 2.2378 | 2.3423 | 2.4383 | 6.0720 | 6.7389 |
| (0.167, −0.375, 0.167) | 2.2505 | 2.3925 | 2.4374 | 6.3974 | 6.6448 |
| (0.167, −0.25, 0.167) | 2.2797 | 2.3869 | 2.4369 | 6.2936 | 6.6977 |
| (0.333, 0.375, −0.167) | 2.2836 | 2.3675 | 2.4368 | 6.3661 | 6.6555 |
| (0.333, 0.375, 0.5) | 2.2531 | 2.3313 | 2.4361 | 6.3010 | 6.7114 |
| (0.5, 0.25, −0.333) | 2.2937 | 2.3470 | 2.4355 | 6.3579 | 6.7047 |
| (0.5, 0.375, 0) | 2.2646 | 2.3588 | 2.4354 | 6.3550 | 6.6978 |
| (0.167, 0.5, 0.333) | 2.3270 | 2.3694 | 2.4351 | 6.3278 | 6.7216 |
| (0.333, 0.125, 0.5) | 2.2809 | 2.4017 | 2.4349 | 6.2829 | 6.7089 |
| (0.167, 0.25, 0) | 2.2457 | 2.3411 | 2.4346 | 6.1034 | 6.7485 |
| (0.5, 0.25, 0.333) | 2.2452 | 2.3882 | 2.4330 | 6.2662 | 6.7744 |
| (0, 0.25, 0) | 2.2739 | 2.3639 | 2.4315 | 6.1103 | 6.7519 |
| (0.167, 0.125, 0.167) | 2.2155 | 2.3583 | 2.4313 | 5.9960 | 6.7964 |
| (0.167, 0.5, 0) | 2.2715 | 2.3883 | 2.4308 | 6.3947 | 6.6270 |
| (0.333, −0.375, 0.167) | 2.2551 | 2.3545 | 2.4303 | 6.4023 | 6.6684 |
| (0.167, 0.5, 0.167) | 2.2744 | 2.3680 | 2.4302 | 6.3519 | 6.6704 |
| (0.167, 0, 0.167) | 2.2525 | 2.3682 | 2.4299 | 6.0295 | 6.7861 |
| (0.333, 0.25, −0.167) | 2.3037 | 2.3534 | 2.4294 | 6.2744 | 6.7046 |
| (0, 0.5, 0) | 2.2746 | 2.3986 | 2.4285 | 6.3942 | 6.6147 |
| (0.167, 0.125, 0.333) | 2.2269 | 2.3786 | 2.4285 | 6.1195 | 6.7427 |
| (0.167, 0.25, 0.167) | 2.2058 | 2.3547 | 2.4281 | 6.0656 | 6.7793 |
| (0.167, 0.375, 0.167) | 2.2458 | 2.3511 | 2.4277 | 6.2065 | 6.7343 |
| (0.333, 0.375, 0) | 2.2844 | 2.3114 | 2.4277 | 6.3047 | 6.6886 |
| (0.333, 0.25, 0.167) | 2.2096 | 2.3675 | 2.4276 | 6.1476 | 6.7754 |
| (0.167, 0, 0.333) | 2.2673 | 2.3808 | 2.4275 | 6.1730 | 6.7147 |
| (0.167, 0.375, 0) | 2.2640 | 2.3581 | 2.4272 | 6.2699 | 6.6805 |
| (0.5, 0.5, 0.167) | 2.2594 | 2.3452 | 2.4272 | 6.3764 | 6.6770 |
| (0.333, −0.375, 0.333) | 2.2758 | 2.3292 | 2.4267 | 6.3803 | 6.6976 |
| (0.333, 0.5, 0) | 2.2750 | 2.3599 | 2.4258 | 6.3978 | 6.6488 |
| (0.5, 0.375, 0.333) | 2.2148 | 2.3546 | 2.4258 | 6.2980 | 6.7390 |
| (0.167, −0.125, 0.167) | 2.2823 | 2.3810 | 2.4257 | 6.1466 | 6.7518 |
| (0.333, 0.125, 0.333) | 2.2525 | 2.3965 | 2.4224 | 6.1965 | 6.7600 |
| (0.333, 0.5, 0.167) | 2.2329 | 2.3243 | 2.4223 | 6.3573 | 6.6765 |
| (0.5, 0.5, 0) | 2.2678 | 2.3398 | 2.4212 | 6.3999 | 6.6589 |
| (0.333, 0.5, 0.5) | 2.2501 | 2.3386 | 2.4204 | 6.3313 | 6.7208 |
| (0.333, −0.375, 0.5) | 2.2950 | 2.3601 | 2.4195 | 6.3468 | 6.7391 |
| (0.333, 0.375, 0.167) | 2.1947 | 2.3406 | 2.4189 | 6.2455 | 6.7268 |
| (0, 0.375, 0) | 2.2837 | 2.3959 | 2.4184 | 6.2910 | 6.6757 |
| (0.5, 0.375, −0.167) | 2.2787 | 2.3476 | 2.4184 | 6.3876 | 6.6723 |
| (0.5, 0.5, 0.333) | 2.2403 | 2.3342 | 2.4183 | 6.3413 | 6.7025 |
| (0.167, 0.25, 0.333) | 2.2241 | 2.3863 | 2.4172 | 6.1387 | 6.7584 |
| (0.5, 0.25, 0.5) | 2.2625 | 2.3716 | 2.4165 | 6.3214 | 6.7346 |
| (0.333, 0.25, 0.333) | 2.2208 | 2.3714 | 2.4160 | 6.1947 | 6.7552 |
| (0.5, 0.375, −0.333) | 2.3040 | 2.3295 | 2.4118 | 6.3676 | 6.6883 |
| (0.5, 0.5, 0.5) | 2.2051 | 2.3184 | 2.4104 | 6.3280 | 6.7115 |
| (0.5, 0.375, 0.5) | 2.2302 | 2.3406 | 2.4094 | 6.3253 | 6.7198 |
| (0.167, 0.375, 0.333) | 2.2842 | 2.3905 | 2.4077 | 6.2239 | 6.7508 |
| (0.333, 0.5, 0.333) | 2.2130 | 2.3506 | 2.3977 | 6.3259 | 6.7103 |
| (0.333, 0.375, 0.333) | 2.1925 | 2.3595 | 2.3975 | 6.2470 | 6.7352 |

BoltzTraP2 returned 2.5234 eV for the valence band's top and 5.8925 eV for the conduction band's bottom. Their difference is a gap of 3.369 eV, against 3.340 eV in the run that relaxed the cell, which had rVV10 and other settings. A semilocal gap is too narrow, and a hybrid functional widens it by mixing in exact exchange. In separate runs in our DFT code, the dielectric-dependent hybrid of r²SCAN made this state's gap 3.026 eV wider than r²SCAN did, so for transport the two sides were moved that much further apart. That matters only for carriers that heat excites across it, and leaves the masses as they are.

A series can swing between its points, so 40 further k-points beside the edges were calculated and kept out of the fit:

| k | V1 calculated | V1 fitted | C1 calculated | C1 fitted |
| --- | --- | --- | --- | --- |
| (−0.005, 0.014, 0.012) | 2.4571 | 2.4571 | 5.8934 | 5.8935 |
| (0.026, −0.008, 0.009) | 2.4565 | 2.4564 | 5.8954 | 5.8955 |
| (0.016, 0.011, −0.032) | 2.4566 | 2.4566 | 5.8976 | 5.8976 |
| (0.068, −0.073, −0.059) | 2.4575 | 2.4588 | 5.9340 | 5.9341 |
| (−0.005, 0.014, 0.178) | 2.4489 | 2.4484 | 5.9744 | 5.9743 |
| (0.026, −0.008, 0.175) | 2.4441 | 2.4442 | 5.9827 | 5.9828 |
| (0.016, 0.011, 0.135) | 2.4501 | 2.4504 | 5.9409 | 5.9409 |
| (0.068, −0.073, 0.108) | 2.4386 | 2.4391 | 5.9881 | 5.9882 |
| (−0.005, 0.139, 0.012) | 2.4489 | 2.4491 | 5.9660 | 5.9660 |
| (0.026, 0.117, 0.009) | 2.4516 | 2.4513 | 5.9406 | 5.9406 |
| (0.016, 0.136, −0.032) | 2.4461 | 2.4455 | 5.9770 | 5.9770 |
| (0.068, 0.052, −0.059) | 2.4538 | 2.4536 | 5.9283 | 5.9284 |
| (−0.005, 0.139, 0.178) | 2.4539 | 2.4535 | 5.9872 | 5.9872 |
| (0.026, 0.117, 0.175) | 2.4507 | 2.4494 | 5.9693 | 5.9693 |
| (0.016, 0.136, 0.135) | 2.4536 | 2.4534 | 5.9608 | 5.9608 |
| (0.068, 0.052, 0.108) | 2.4491 | 2.4489 | 5.9254 | 5.9253 |
| (0.162, 0.014, 0.012) | 2.4556 | 2.4556 | 5.9560 | 5.9560 |
| (0.193, −0.008, 0.009) | 2.4622 | 2.4618 | 5.9875 | 5.9876 |
| (0.183, 0.011, −0.032) | 2.4634 | 2.4636 | 5.9772 | 5.9773 |
| (0.235, −0.073, −0.059) | 2.4909 | 2.4899 | 6.0604 | 6.0605 |
| (0.329, −0.236, −0.155) | 2.5172 | 2.5173 | 6.2445 | 6.2444 |
| (0.359, −0.258, −0.158) | 2.5110 | 2.5109 | 6.2655 | 6.2654 |
| (0.349, −0.238, −0.198) | 2.5111 | 2.5108 | 6.2543 | 6.2542 |
| (0.401, −0.323, −0.226) | 2.4836 | 2.4833 | 6.2996 | 6.2995 |
| (0.329, −0.111, 0.012) | 2.5043 | 2.5041 | 6.1659 | 6.1659 |
| (0.359, −0.133, 0.009) | 2.5084 | 2.5086 | 6.1976 | 6.1975 |
| (0.349, −0.113, −0.032) | 2.5159 | 2.5164 | 6.1737 | 6.1737 |
| (0.401, −0.198, −0.059) | 2.5109 | 2.5114 | 6.2405 | 6.2403 |
| (0.329, −0.111, −0.155) | 2.5197 | 2.5197 | 6.1719 | 6.1719 |
| (0.359, −0.133, −0.158) | 2.5198 | 2.5200 | 6.1974 | 6.1973 |
| (0.349, −0.113, −0.198) | 2.5159 | 2.5159 | 6.1968 | 6.1967 |
| (0.401, −0.198, −0.226) | 2.4982 | 2.4979 | 6.2459 | 6.2457 |
| (0.495, 0.014, 0.012) | 2.5226 | 2.5225 | 6.1833 | 6.1833 |
| (−0.474, −0.008, 0.009) | 2.5223 | 2.5224 | 6.1812 | 6.1811 |
| (−0.484, 0.011, −0.032) | 2.5211 | 2.5210 | 6.1849 | 6.1849 |
| (−0.432, −0.073, −0.059) | 2.5055 | 2.5055 | 6.1649 | 6.1649 |
| (0.495, 0.139, 0.012) | 2.5065 | 2.5065 | 6.2093 | 6.2093 |
| (−0.474, 0.117, 0.009) | 2.5140 | 2.5141 | 6.2075 | 6.2075 |
| (−0.484, 0.136, −0.032) | 2.5047 | 2.5047 | 6.2230 | 6.2230 |
| (−0.432, 0.052, −0.059) | 2.5115 | 2.5114 | 6.1906 | 6.1906 |

Over all the bands, weighted by how near each level is to its edge, the root mean square miss is 0.7 meV. The series overshoots the calculated edges by 1 meV at most.

### Valleys and band edges

A valley is a minimum of a band's distance from the gap. Minima with a barrier of under 15 meV between them count as one valley, which is placed at a point of symmetry if it holds one, and its depth is that of its lowest point. These lie within 0.3 eV of their edge. Copies are those that symmetry makes, less any that are joined in that way, and more copies or bands hold more carriers at the same energy.

| Carriers | k | Depth (eV) | Copies | Bands |
| --- | --- | --- | --- | --- |
| holes | (0.5, 0, 0) | 0.000 | 1 | 1 |
| holes | (−0.017, 0.25, 0.417) | 0.103 | 2 | 1 |
| holes | (0.5, 0, 0) | 0.104 | 1 | 1 |
| holes | (0, 0.5, 0.5) | 0.160 | 1 | 1 |
| holes | (0.3, 0.15, −0.15) | 0.270 | 2 | 1 |
| holes | (0, 0.5, 0) | 0.272 | 1 | 1 |
| holes | (0, 0, 0.5) | 0.282 | 1 | 1 |
| electrons | (0, 0, 0) | 0.000 | 1 | 1 |

The highest valence band is 0.13 eV wide among the calculated points, and the lowest conduction band 0.51 eV.

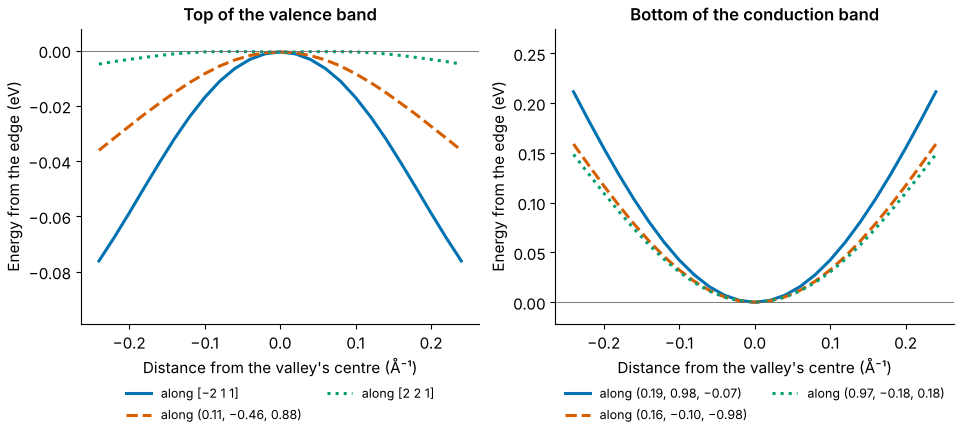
The interpolated bands of MgHg2B12O21 (F3) near each edge, in r²SCAN, along the three principal axes of that side's conductivity. Thick lines are the band at the edge, and thin ones any of the next three that come into view. The two panels have their own scales.

The band at the holes' edge, in eV from that edge, through k = (0.5, 0, 0):

| Distance (Å⁻¹) | Along [−2 1 1] | Along (0.11, −0.46, 0.88) | Along [2 2 1] |
| --- | --- | --- | --- |
| −0.24 | −0.0761 | −0.0361 | −0.0049 |
| −0.22 | −0.0677 | −0.0317 | −0.0040 |
| −0.20 | −0.0588 | −0.0274 | −0.0032 |
| −0.18 | −0.0496 | −0.0231 | −0.0025 |
| −0.16 | −0.0406 | −0.0191 | −0.0018 |
| −0.14 | −0.0319 | −0.0152 | −0.0012 |
| −0.12 | −0.0240 | −0.0116 | −0.0008 |
| −0.10 | −0.0170 | −0.0084 | −0.0005 |
| −0.08 | −0.0111 | −0.0056 | −0.0004 |
| −0.06 | −0.0065 | −0.0034 | −0.0004 |
| −0.04 | −0.0032 | −0.0018 | −0.0004 |
| −0.02 | −0.0012 | −0.0008 | −0.0005 |
| 0.00 | −0.0005 | −0.0005 | −0.0005 |
| 0.02 | −0.0012 | −0.0008 | −0.0005 |
| 0.04 | −0.0032 | −0.0018 | −0.0004 |
| 0.06 | −0.0065 | −0.0034 | −0.0004 |
| 0.08 | −0.0111 | −0.0056 | −0.0004 |
| 0.10 | −0.0170 | −0.0084 | −0.0005 |
| 0.12 | −0.0240 | −0.0116 | −0.0008 |
| 0.14 | −0.0319 | −0.0152 | −0.0012 |
| 0.16 | −0.0406 | −0.0191 | −0.0018 |
| 0.18 | −0.0496 | −0.0231 | −0.0025 |
| 0.20 | −0.0588 | −0.0274 | −0.0032 |
| 0.22 | −0.0677 | −0.0317 | −0.0040 |
| 0.24 | −0.0761 | −0.0361 | −0.0049 |

Its rise is its mean move away from the gap at ±0.04 Å⁻¹, and a parabola has m/mₑ = 3.81 eV Å² × k² over that rise. These masses are the fitted series' at this one point, and the next section's average over all the warm carriers.

| Along | Rise (meV) | Mass (mₑ) |
| --- | --- | --- |
| [−2 1 1] | 2.70 | 2.3 |
| (0.11, −0.46, 0.88) | 1.30 | 4.7 |
| [2 2 1] | −0.10 | flat |

The band at the electrons' edge, in eV from that edge, through k = (0, 0, 0):

| Distance (Å⁻¹) | Along (0.19, 0.98, −0.07) | Along (0.16, −0.10, −0.98) | Along (0.97, −0.18, 0.18) |
| --- | --- | --- | --- |
| −0.24 | 0.2115 | 0.1590 | 0.1486 |
| −0.22 | 0.1827 | 0.1378 | 0.1290 |
| −0.20 | 0.1549 | 0.1172 | 0.1098 |
| −0.18 | 0.1284 | 0.0974 | 0.0913 |
| −0.16 | 0.1036 | 0.0788 | 0.0739 |
| −0.14 | 0.0808 | 0.0616 | 0.0577 |
| −0.12 | 0.0603 | 0.0460 | 0.0432 |
| −0.10 | 0.0424 | 0.0324 | 0.0304 |
| −0.08 | 0.0275 | 0.0210 | 0.0197 |
| −0.06 | 0.0156 | 0.0119 | 0.0112 |
| −0.04 | 0.0070 | 0.0053 | 0.0050 |
| −0.02 | 0.0018 | 0.0013 | 0.0013 |
| 0.00 | 0.0000 | 0.0000 | 0.0000 |
| 0.02 | 0.0018 | 0.0013 | 0.0013 |
| 0.04 | 0.0070 | 0.0053 | 0.0050 |
| 0.06 | 0.0156 | 0.0119 | 0.0112 |
| 0.08 | 0.0275 | 0.0210 | 0.0197 |
| 0.10 | 0.0424 | 0.0324 | 0.0304 |
| 0.12 | 0.0603 | 0.0460 | 0.0432 |
| 0.14 | 0.0808 | 0.0616 | 0.0577 |
| 0.16 | 0.1036 | 0.0788 | 0.0739 |
| 0.18 | 0.1284 | 0.0974 | 0.0913 |
| 0.20 | 0.1549 | 0.1172 | 0.1098 |
| 0.22 | 0.1827 | 0.1378 | 0.1290 |
| 0.24 | 0.2115 | 0.1590 | 0.1486 |

Its rises and masses are found in the same way.

| Along | Rise (meV) | Mass (mₑ) |
| --- | --- | --- |
| (0.19, 0.98, −0.07) | 7.00 | 0.87 |
| (0.16, −0.10, −0.98) | 5.30 | 1.2 |
| (0.97, −0.18, 0.18) | 5.00 | 1.2 |

### Effective masses

The mass that counts for conduction averages over every valley and band that the carriers occupy. With one time τ between collisions, σ = ne²τ/m, so the calculated σ/τ and n give the tensor 1/m without any knowledge of τ.

For holes at 300 K, BoltzTraP2 returned these densities and conductivities, with σ/τ in 10¹⁶ S/(m s):

| Fermi level into the band (eV) | Holes per cm³ | xx | xy | xz | yy | yz | zz |
| --- | --- | --- | --- | --- | --- | --- | --- |
| −0.290 | 1.11×10¹⁶ | 0.0036 | −0.0029 | −0.0016 | 0.0045 | 0.0010 | 0.0040 |
| −0.270 | 2.41×10¹⁶ | 0.0077 | −0.0063 | −0.0034 | 0.0098 | 0.0022 | 0.0087 |
| −0.250 | 5.22×10¹⁶ | 0.0167 | −0.0137 | −0.0074 | 0.0212 | 0.0048 | 0.0188 |
| −0.230 | 1.13×10¹⁷ | 0.0362 | −0.0298 | −0.0160 | 0.0460 | 0.0103 | 0.0408 |
| −0.210 | 2.45×10¹⁷ | 0.0785 | −0.0645 | −0.0346 | 0.0997 | 0.0224 | 0.0883 |
| −0.190 | 5.31×10¹⁷ | 0.1701 | −0.1398 | −0.0750 | 0.2161 | 0.0485 | 0.1914 |
| −0.170 | 1.15×10¹⁸ | 0.3685 | −0.3029 | −0.1625 | 0.4683 | 0.1051 | 0.4148 |
| −0.150 | 2.50×10¹⁸ | 0.7982 | −0.6561 | −0.3518 | 1.0143 | 0.2275 | 0.8984 |
| −0.130 | 5.40×10¹⁸ | 1.7272 | −1.4198 | −0.7611 | 2.1950 | 0.4922 | 1.9441 |
| −0.110 | 1.17×10¹⁹ | 3.7301 | −3.0658 | −1.6425 | 4.7413 | 1.0622 | 4.1987 |
| −0.090 | 2.52×10¹⁹ | 8.0208 | −6.5913 | −3.5264 | 10.2004 | 2.2808 | 9.0295 |
| −0.070 | 5.40×10¹⁹ | 17.0912 | −14.0400 | −7.4898 | 21.7585 | 4.8452 | 19.2453 |

Between those rows, the 1.0×10¹⁷ holes per cm³ of a net doping of 10¹⁷ have this σ/τ, in the same unit:

```
    0.032008    -0.026311    -0.014113
   -0.026311     0.040668     0.009126
   -0.014113     0.009126     0.036025
```

Dividing by ne²/mₑ = 0.2818, also in that unit, gives 1/m in 1/mₑ:

```
    0.11359    -0.09337    -0.05008
   -0.09337     0.14432     0.03239
   -0.05008     0.03239     0.12784
```

Its principal masses are 4.0 along [−2 1 1], 9.6 along (0.11, −0.46, 0.88) and over 30 along [2 2 1]. The conductivity mass of grains side by side is their harmonic mean, 7.78 mₑ. The Fermi level lies 0.233 eV from the edge, inside the gap, where one parabolic band of free electrons would hold 3.04×10¹⁵ per cm³. The density-of-states mass is therefore (1.00×10¹⁷/3.04×10¹⁵)^(2/3) = 10.3 mₑ.

With four different tenths of the k-points left out of the fit, though never the two at the edges, the conductivity mass is 7.824, 7.742, 7.863 and 7.768. Its largest change, 0.086 mₑ, is taken as the error from the sampling.

For electrons at 300 K, BoltzTraP2 returned these densities and conductivities, with σ/τ in 10¹⁶ S/(m s):

| Fermi level into the band (eV) | Electrons per cm³ | xx | xy | xz | yy | yz | zz |
| --- | --- | --- | --- | --- | --- | --- | --- |
| −0.200 | 1.32×10¹⁶ | 0.0270 | 0.0022 | −0.0005 | 0.0380 | −0.0006 | 0.0286 |
| −0.180 | 2.85×10¹⁶ | 0.0585 | 0.0048 | −0.0011 | 0.0823 | −0.0013 | 0.0619 |
| −0.160 | 6.18×10¹⁶ | 0.1267 | 0.0105 | −0.0023 | 0.1783 | −0.0029 | 0.1341 |
| −0.140 | 1.34×10¹⁷ | 0.2743 | 0.0227 | −0.0050 | 0.3861 | −0.0062 | 0.2904 |
| −0.120 | 2.90×10¹⁷ | 0.5935 | 0.0490 | −0.0109 | 0.8353 | −0.0135 | 0.6284 |
| −0.100 | 6.26×10¹⁷ | 1.2812 | 0.1059 | −0.0235 | 1.8035 | −0.0291 | 1.3567 |
| −0.080 | 1.35×10¹⁸ | 2.7533 | 0.2278 | −0.0506 | 3.8764 | −0.0627 | 2.9156 |
| −0.060 | 2.87×10¹⁸ | 5.8601 | 0.4859 | −0.1079 | 8.2535 | −0.1340 | 6.2062 |
| −0.040 | 6.01×10¹⁸ | 12.2358 | 1.0190 | −0.2263 | 17.2456 | −0.2821 | 12.9611 |
| −0.020 | 1.22×10¹⁹ | 24.6584 | 2.0716 | −0.4603 | 34.8047 | −0.5777 | 26.1308 |
| 0.000 | 2.34×10¹⁹ | 46.9175 | 4.0040 | −0.8904 | 66.3975 | −1.1315 | 49.7553 |
| +0.020 | 4.18×10¹⁹ | 82.5762 | 7.2276 | −1.6093 | 117.3700 | −2.0871 | 87.6768 |
| +0.040 | 6.91×10¹⁹ | 133.2490 | 12.0952 | −2.6965 | 190.6190 | −3.6012 | 141.7430 |

Between those rows, the 1.0×10¹⁷ electrons per cm³ of a net doping of 10¹⁷ have this σ/τ, in the same unit:

```
    0.2048     0.0169    -0.0038
    0.0169     0.2882    -0.0046
   -0.0038    -0.0046     0.2168
```

Dividing by ne²/mₑ = 0.2818, also in that unit, gives 1/m in 1/mₑ:

```
    0.727     0.060    -0.013
    0.060     1.023    -0.016
   -0.013    -0.016     0.769
```

Its principal masses are 0.97 along (0.19, 0.98, −0.07), 1.3 along (−0.16, 0.10, 0.98) and 1.4 along (0.97, −0.18, 0.18). The conductivity mass of grains side by side is their harmonic mean, 1.19 mₑ. The Fermi level lies 0.148 eV from the edge, inside the gap, where one parabolic band of free electrons would hold 8.32×10¹⁶ per cm³. The density-of-states mass is therefore (1.00×10¹⁷/8.32×10¹⁶)^(2/3) = 1.13 mₑ.

With four different tenths of the k-points left out of the fit, though never the two at the edges, the conductivity mass is 1.190, 1.192, 1.191 and 1.191. Its largest change, 8.6×10⁻⁴ mₑ, is taken as the error from the sampling. BoltzTraP2's four fits and sums, for both carriers, took 23 s on 4 CPUs (Intel Xeon).

Hotter carriers reach further from the edge, where a band is no longer a parabola and other valleys begin:

| Carriers | T (K) | Lightest | Middle | Heaviest | Conductivity mass | Density-of-states mass |
| --- | --- | --- | --- | --- | --- | --- |
| holes | 300 | 3.99 | 9.56 | over 30 | 7.78 | 10.3 |
| holes | 600 | 7.94 | 16.2 | over 30 | 14.3 | 10.1 |
| holes | 900 | 12.0 | 22.6 | over 30 | 20.6 | 9.61 |
| electrons | 300 | 0.965 | 1.30 | 1.40 | 1.19 | 1.13 |
| electrons | 600 | 1.12 | 1.58 | 1.77 | 1.43 | 1.24 |
| electrons | 900 | 1.37 | 2.09 | 2.44 | 1.86 | 1.39 |

### The undoped crystal

A band holds carriers as N = 2(m kT/2πħ²)^(3/2) levels at its edge would, with m the density-of-states mass above. Heat then excites nᵢ = √(N_c N_v) exp(−E_g/2kT) of each kind. The gap is 3.369 + 3.026 = 6.395 eV, with the correction from the dielectric-dependent hybrid of r²SCAN, and is kept at its value for atoms at rest. Hybrids differ in how much exact exchange they mix in, and so in the gap. In the calculation of this polymorph's optics, HSE06 widens it by 4.603 − 3.340 = 1.263 eV. That would multiply nᵢ at 300 K by exp((3.026 − 1.263) eV/2kT), which is about 6.4×10¹⁴, and shows how uncertain nᵢ is.

| T (K) | N_c (per cm³) | N_v (per cm³) | E_g/2kT | nᵢ (per cm³) | Fermi level above the valence top (eV) |
| --- | --- | --- | --- | --- | --- |
| 300 | 3.02×10¹⁹ | 8.27×10²⁰ | 123.69 | 3.03×10⁻³⁴ | 3.240 |
| 600 | 9.78×10¹⁹ | 2.29×10²¹ | 61.84 | 6.56×10⁻⁷ | 3.279 |
| 900 | 2.13×10²⁰ | 3.89×10²¹ | 41.23 | 1130 | 3.310 |

### The Hall effect

With one kind of carrier alone, a Hall measurement gives n/r in place of the carriers' density n. With one time between collisions, the factor r is 1 for a single parabolic band, and departs from it where bands are warped or where light and heavy carriers conduct together. The sums were taken on a mesh of 75×77×75. For each carrier, S is the sum of v²(−∂f/∂E) along an axis, in 1/mₑ, and A is that of the slopes times the band's curvature in the plane of two axes, in 1/mₑ². For a field along axis 3, r₃ = A₁₂/(S₁S₂), and likewise for the others. None is given where the carriers would have to move along an axis with a mass over 3, since they would hop. A time that changes with energy would raise r. The fit and these sums took 19 s on 16 CPUs (Intel Xeon).

For electrons, axes 1, 2 and 3 lie along (0.19, 0.98, −0.07), (0.16, −0.10, −0.98) and (0.97, −0.18, 0.18).

| T (K) | Per cm³ | S₁ | S₂ | S₃ | A₂₃ | A₁₃ | A₁₂ | r₁ | r₂ | r₃ |
| --- | --- | --- | --- | --- | --- | --- | --- | --- | --- | --- |
| 300 | 10¹⁷ | 1.036 | 0.7698 | 0.7132 | 0.5545 | 0.7443 | 0.8026 | 1.01 | 1.01 | 1.01 |
| 300 | 10¹⁹ | 1.029 | 0.7635 | 0.7067 | 0.5451 | 0.7331 | 0.7912 | 1.01 | 1.01 | 1.01 |
| 300 | 10²⁰ | 0.9764 | 0.7114 | 0.6527 | 0.4706 | 0.6439 | 0.7005 | 1.01 | 1.01 | 1.01 |
| 600 | 10¹⁷ | 0.8945 | 0.6311 | 0.5665 | 0.3879 | 0.5388 | 0.5941 | 1.09 | 1.06 | 1.05 |
| 600 | 10¹⁹ | 0.8901 | 0.6268 | 0.5619 | 0.3828 | 0.5325 | 0.5876 | 1.09 | 1.06 | 1.05 |
| 600 | 10²⁰ | 0.8524 | 0.5897 | 0.5227 | 0.3398 | 0.4792 | 0.5335 | 1.10 | 1.08 | 1.06 |
| 900 | 10¹⁷ | 0.7268 | 0.4779 | 0.4112 | 0.2536 | 0.3643 | 0.4116 | 1.29 | 1.22 | 1.19 |
| 900 | 10¹⁹ | 0.7237 | 0.4750 | 0.4082 | 0.2508 | 0.3607 | 0.4080 | 1.29 | 1.22 | 1.19 |
| 900 | 10²⁰ | 0.6965 | 0.4497 | 0.3822 | 0.2274 | 0.3306 | 0.3767 | 1.32 | 1.24 | 1.20 |

### Limits

A mass's error bar is its largest change when a tenth of the k-points is left out of the fit. That covers the sampling alone, and not the functional or the model. No Boltzmann mobility is given for holes. The holes' conductivity mass is over 3 electron masses, so they would go only about an atomic spacing between collisions, and band transport doesn't describe them. No Boltzmann mobility is given for electrons. It would need the static permittivity and the elastic constants of this cell from DFT. Whether the crystal can be doped is a question for its defects.

## Thermoelectric transport in MgHg2B12O21 (F3)

The bands are VASP's, in r²SCAN, with a Hubbard U where the polymorph has one.

The values are those of state F3-1, which stands for the polymorph. The bands, and any rates of scattering, are those of the calculation of the carriers.

### From the bands alone

The Seebeck coefficient S is the mean entropy that a carrier takes with it, over its charge. It depends on how the time between collisions changes with energy, and not on its size, so with few carriers, all of one kind, the bands nearly settle it. Rigid bands are filled to each doping. Two simple models show how much it hangs on the scattering: one time for all carriers, and a rate in proportion to the density of states, as sound waves give. σ/τ is the conductivity for each second of that one time. A mean S is tr(σS)/tr σ, in which each direction counts by its conductivity, so off-diagonal terms can put it outside the three entries shown. The second model's rate can turn the sign of S, which is that model's doing and no prediction. Where heat excites about as many carriers as the doping gives, electrons and holes cancel in S, which then hangs on the gap and on the ratio of their times.

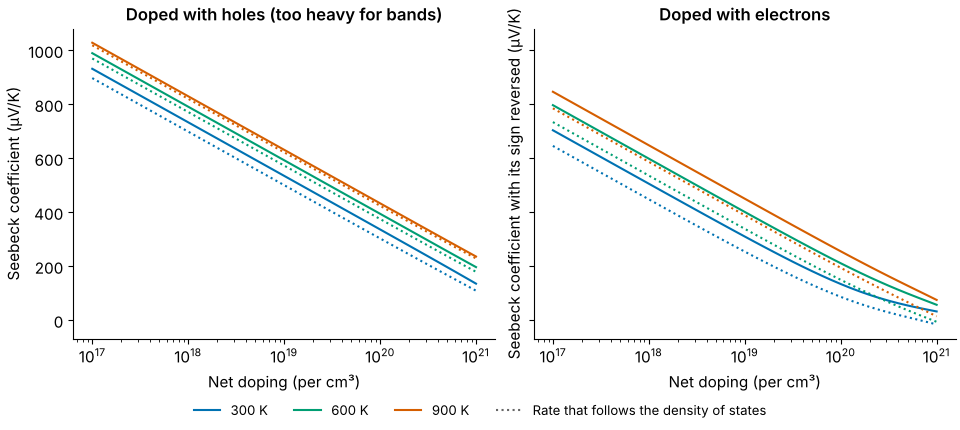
The Seebeck coefficient of MgHg2B12O21 (F3) from its bands alone, for grains side by side. Solid lines give every carrier the same time between collisions, and dotted ones a rate of scattering in proportion to the density of states. Where the carriers are too heavy for bands, the values are only formal.

With holes, which are too heavy for band transport, so that these are formal values, BoltzTraP2's sums give the following, with S in μV/K:

| T (K) | Net doping per cm³ | Fermi level into the band (eV) | S xx | S yy | S zz | Mean S | Mean S in the second model | σ/τ (S/(m s)) |
| --- | --- | --- | --- | --- | --- | --- | --- | --- |
| 300 | 10¹⁷ | −0.233 | +947 | +946 | +939 | +932 | +898 | 3.62×10¹⁴ |
| 300 | 3×10¹⁷ | −0.205 | +852 | +851 | +845 | +837 | +803 | 1.09×10¹⁵ |
| 300 | 10¹⁸ | −0.174 | +748 | +747 | +741 | +734 | +699 | 3.62×10¹⁵ |
| 300 | 3×10¹⁸ | −0.145 | +653 | +652 | +646 | +639 | +604 | 1.09×10¹⁶ |
| 300 | 10¹⁹ | −0.114 | +550 | +549 | +543 | +535 | +501 | 3.62×10¹⁶ |
| 300 | 3×10¹⁹ | −0.085 | +455 | +454 | +448 | +441 | +406 | 1.08×10¹⁷ |
| 300 | 10²⁰ | −0.054 | +351 | +350 | +344 | +337 | +303 | 3.56×10¹⁷ |
| 300 | 3×10²⁰ | −0.023 | +257 | +254 | +249 | +241 | +210 | 1.03×10¹⁸ |
| 300 | 10²¹ | +0.015 | +155 | +146 | +144 | +136 | +109 | 2.97×10¹⁸ |
| 600 | 10¹⁷ | −0.519 | +1014 | +998 | +993 | +990 | +970 | 1.97×10¹⁴ |
| 600 | 3×10¹⁷ | −0.462 | +919 | +903 | +899 | +895 | +876 | 5.92×10¹⁴ |
| 600 | 10¹⁸ | −0.400 | +815 | +799 | +795 | +792 | +772 | 1.97×10¹⁵ |
| 600 | 3×10¹⁸ | −0.343 | +720 | +705 | +700 | +697 | +677 | 5.92×10¹⁵ |
| 600 | 10¹⁹ | −0.281 | +617 | +601 | +596 | +593 | +573 | 1.97×10¹⁶ |
| 600 | 3×10¹⁹ | −0.224 | +522 | +506 | +502 | +498 | +479 | 5.90×10¹⁶ |
| 600 | 10²⁰ | −0.161 | +418 | +402 | +398 | +395 | +375 | 1.95×10¹⁷ |
| 600 | 3×10²⁰ | −0.103 | +324 | +308 | +303 | +300 | +281 | 5.69×10¹⁷ |
| 600 | 10²¹ | −0.035 | +221 | +204 | +199 | +197 | +180 | 1.73×10¹⁸ |
| 900 | 10¹⁷ | −0.820 | +1052 | +1036 | +1025 | +1029 | +1019 | 1.37×10¹⁴ |
| 900 | 3×10¹⁷ | −0.734 | +957 | +941 | +931 | +934 | +925 | 4.11×10¹⁴ |
| 900 | 10¹⁸ | −0.641 | +853 | +837 | +827 | +830 | +821 | 1.37×10¹⁵ |
| 900 | 3×10¹⁸ | −0.556 | +759 | +743 | +732 | +736 | +726 | 4.11×10¹⁵ |
| 900 | 10¹⁹ | −0.462 | +655 | +639 | +628 | +632 | +622 | 1.37×10¹⁶ |
| 900 | 3×10¹⁹ | −0.377 | +560 | +544 | +534 | +537 | +528 | 4.10×10¹⁶ |
| 900 | 10²⁰ | −0.283 | +457 | +440 | +430 | +433 | +424 | 1.36×10¹⁷ |
| 900 | 3×10²⁰ | −0.196 | +362 | +346 | +335 | +339 | +330 | 4.01×10¹⁷ |
| 900 | 10²¹ | −0.097 | +259 | +243 | +231 | +236 | +229 | 1.26×10¹⁸ |

With four different tenths of the k-points left out of the fit, the mean S at 300 K and 10¹⁹ holes per cm³ is +534.2, +534.3, +534.8 and +535.3.

With electrons, BoltzTraP2's sums give the following, with S in μV/K:

| T (K) | Net doping per cm³ | Fermi level into the band (eV) | S xx | S yy | S zz | Mean S | Mean S in the second model | σ/τ (S/(m s)) |
| --- | --- | --- | --- | --- | --- | --- | --- | --- |
| 300 | 10¹⁷ | −0.148 | −702 | −706 | −703 | −704 | −646 | 2.37×10¹⁵ |
| 300 | 3×10¹⁷ | −0.119 | −607 | −611 | −609 | −610 | −552 | 7.10×10¹⁵ |
| 300 | 10¹⁸ | −0.088 | −504 | −508 | −505 | −506 | −448 | 2.36×10¹⁶ |
| 300 | 3×10¹⁸ | −0.059 | −410 | −414 | −411 | −412 | −355 | 7.08×10¹⁶ |
| 300 | 10¹⁹ | −0.026 | −308 | −312 | −309 | −310 | −254 | 2.35×10¹⁷ |
| 300 | 3×10¹⁹ | +0.008 | −219 | −223 | −220 | −221 | −168 | 6.94×10¹⁷ |
| 300 | 10²⁰ | +0.057 | −131 | −137 | −133 | −134 | −87 | 2.20×10¹⁸ |
| 300 | 3×10²⁰ | +0.127 | −70 | −78 | −74 | −75 | −31 | 5.80×10¹⁸ |
| 300 | 10²¹ | +0.245 | −16 | −40 | −29 | −33 | +16 | 1.34×10¹⁹ |
| 600 | 10¹⁷ | −0.356 | −789 | −804 | −795 | −797 | −735 | 1.97×10¹⁵ |
| 600 | 3×10¹⁷ | −0.299 | −694 | −709 | −700 | −703 | −640 | 5.89×10¹⁵ |
| 600 | 10¹⁸ | −0.237 | −591 | −605 | −596 | −599 | −536 | 1.96×10¹⁶ |
| 600 | 3×10¹⁸ | −0.180 | −496 | −511 | −502 | −504 | −442 | 5.88×10¹⁶ |
| 600 | 10¹⁹ | −0.116 | −393 | −408 | −399 | −401 | −339 | 1.95×10¹⁷ |
| 600 | 3×10¹⁹ | −0.056 | −300 | −315 | −306 | −309 | −247 | 5.78×10¹⁷ |
| 600 | 10²⁰ | +0.017 | −201 | −218 | −208 | −211 | −150 | 1.85×10¹⁸ |
| 600 | 3×10²⁰ | +0.099 | −118 | −140 | −127 | −131 | −70 | 4.92×10¹⁸ |
| 600 | 10²¹ | +0.222 | −34 | −69 | −49 | −57 | +6 | 1.15×10¹⁹ |
| 900 | 10¹⁷ | −0.594 | −833 | −856 | −842 | −847 | −786 | 1.52×10¹⁵ |
| 900 | 3×10¹⁷ | −0.509 | −739 | −762 | −747 | −752 | −691 | 4.55×10¹⁵ |
| 900 | 10¹⁸ | −0.416 | −635 | −658 | −644 | −649 | −587 | 1.52×10¹⁶ |
| 900 | 3×10¹⁸ | −0.330 | −540 | −563 | −549 | −554 | −493 | 4.55×10¹⁶ |
| 900 | 10¹⁹ | −0.236 | −437 | −460 | −445 | −450 | −389 | 1.51×10¹⁷ |
| 900 | 3×10¹⁹ | −0.149 | −343 | −366 | −352 | −357 | −295 | 4.48×10¹⁷ |
| 900 | 10²⁰ | −0.049 | −241 | −265 | −250 | −255 | −194 | 1.44×10¹⁸ |
| 900 | 3×10²⁰ | +0.054 | −150 | −177 | −161 | −167 | −106 | 3.87×10¹⁸ |
| 900 | 10²¹ | +0.193 | −52 | −86 | −66 | −75 | −15 | 9.30×10¹⁸ |

With four different tenths of the k-points left out of the fit, the mean S at 300 K and 10¹⁹ electrons per cm³ is −310.1, −310.3, −310.3 and −310.2.

### Limits

The error bar on a Seebeck coefficient from the bands alone is its largest change when a tenth of the k-points is left out of the fit. That covers the sampling alone, and not the functional or the model. No power factor is given for holes. The holes' conductivity mass is over 3 electron masses, so they would go only about an atomic spacing between collisions, and band transport doesn't describe them. No power factor is given for electrons. It would need the static permittivity and the elastic constants of this cell from DFT. The holes are so heavy that they may hop, and the Seebeck coefficient of a band then doesn't apply. The bands are taken as rigid, and as they are at 0 K. Whether the crystal can be doped so far, or survives these temperatures, isn't decided here.
